# Simulated properties of Al5N3P2O12, polymorph S4

The nominal charges in Al5N3P2O12 are Al +3, N +5, P -3 and O -2. A structure search gave the polymorphs and their orderings their names. “The learned potential” is the interatomic potential of that search. Our DFT code, like VASP, is a plane-wave DFT code. These logs supplement a report on the compound, whose other calculations supply the inputs that aren't derived here.

S4, an ordered state, as relaxed in r²SCAN+rVV10 with no U, in fractional coordinates:
P1; a 7.406, b 8.833, c 9.340, α 81.8, β 73.2, γ 72.2
Al 0.189 0.119 0.301
Al 0.713 0.286 0.047
Al 0.923 0.511 0.352
Al 0.438 0.185 0.968
Al 0.004 0.668 0.631
Al 0.630 0.928 0.134
Al 0.809 0.965 0.836
Al 0.915 0.606 0.001
Al 0.265 0.455 0.168
Al 0.601 0.971 0.647
P 0.099 0.327 0.811
P 0.792 0.070 0.322
P 0.218 0.919 0.610
P 0.567 0.590 0.238
N 0.538 0.542 0.743
N 0.386 0.304 0.469
N 0.289 0.771 0.000
N 0.220 0.900 0.989
N 0.362 0.397 0.544
N 0.645 0.445 0.677
O 0.411 0.893 0.653
O 0.125 0.330 0.299
O 0.678 0.523 0.360
O 0.714 0.515 0.088
O 0.700 0.083 0.490
O 0.740 0.933 0.276
O 0.891 0.309 0.885
O 0.029 0.544 0.811
O 0.388 0.067 0.143
O 0.380 0.543 0.262
O 0.562 0.081 0.801
O 0.717 0.228 0.236
O 0.805 0.833 0.696
O 0.228 0.035 0.473
O 0.029 0.580 0.151
O 0.801 0.808 0.983
O 0.712 0.092 0.998
O 0.196 0.293 0.949
O 0.014 0.034 0.286
O 0.465 0.360 0.032
O 0.203 0.758 0.579
O 0.043 0.992 0.740
O 0.964 0.585 0.494
O 0.522 0.769 0.223
Al has 4 or 5 O at 1.69–2.03 Å (uncounted ones from 2.11); P has 3 or 4 O at 1.50–1.82 Å; N–N contacts of 1.10 Å.
By those neighbours, the Al polyhedra share corners and edges with one another and form sheets; no two P share an anion. All the bonds between cations and anions together form isolated groups and a three-dimensional network.

A calculation below may use another cell or other axes, or relax the structure again.

## Charges and bonding of Al5N3P2O12 in polymorph S4

It is one ordered structure, in space group P1.

Bader's analysis divides space at the surfaces across which the electron density has no gradient, so that each nucleus has a basin. The basins were found in the density of all electrons, rebuilt from the projector-augmented waves, with the weights of Yu and Trinkle in critic2. The smooth valence density was then added up in them, since a grid can't resolve the cusps at the nuclei.

The cell has 44 atoms, and these vectors in Å, which fix the axes x, y and z and all fractional coordinates: a₁ = (7.4063, -0.0045, 0.0125); a₂ = (2.7123, 8.4060, -0.0213); a₃ = (2.6848, 0.5586, 8.9284). The density is that of r²SCAN+rVV10 in VASP at 600 eV, on a 3×2×2 mesh of k-points, and is tabulated on a grid of 128×150×160 points.

```
       N       E                     dE             d eps       ncg     rms          rms(c)
DAV:   1    -0.405091356797E+03   -0.40509E+03   -0.86961E+00  3424   0.178E+01    0.534E+00
DAV:   2    -0.405076479652E+03    0.14877E-01   -0.34216E-01  3664   0.300E+00    0.429E+00
DAV:   3    -0.405083130732E+03   -0.66511E-02   -0.20684E-01  3760   0.180E+00    0.870E-01
DAV:   4    -0.405070287797E+03    0.12843E-01   -0.62616E-02  3696   0.133E+00    0.545E-01
DAV:   5    -0.405070683376E+03   -0.39558E-03   -0.58199E-03  3616   0.357E-01    0.145E-01
DAV:   6    -0.405070579330E+03    0.10405E-03   -0.59200E-04  3824   0.199E-01    0.141E-01
DAV:   7    -0.405070569861E+03    0.94696E-05   -0.27235E-04  3744   0.888E-02    0.419E-02
DAV:   8    -0.405070560352E+03    0.95083E-05   -0.59730E-05  2856   0.753E-02
   1 F= -.40507056E+03 E0= -.40507056E+03  d E =-.909550E-21
```

This is critic2's table, with the atoms in order of atomic number. Volumes are in bohr³, each of 0.14818 Å³. The last column has the valence electrons in each basin, and the columns cp, ncp and mult, which label the sites, aren't used. Nor are Pop and Lap, the sums of the whole density and its Laplacian, which the cusps spoil.

```
* Integrated atomic properties
# Integrable properties 1 to 4
# Id   cp   ncp   Name  Z   mult     Volume            Pop             Lap          electrons
  1    1    1      N    7   --   1.15337351E+02  7.01808623E+00 -8.10600622E-02  5.00663504E+00
  2    2    2      N    7   --   8.64587102E+01  7.00894258E+00  3.55635431E-02  5.01515793E+00
  3    3    3      N    7   --   1.11616018E+02  7.04992600E+00 -1.60677981E-01  5.04134218E+00
  4    4    4      N    7   --   1.03733343E+02  7.00998483E+00  5.52238111E-02  4.98359882E+00
  5    5    5      N    7   --   9.07204792E+01  7.03524818E+00 -2.80058195E-03  5.03870133E+00
  6    6    6      N    7   --   1.13311133E+02  6.99910259E+00  5.64698550E-02  5.01169254E+00
  7    7    7      O    8   --   1.23087308E+02  9.60178249E+00 -1.40045201E+00  7.58908259E+00
  8    8    8      O    8   --   1.19295218E+02  9.68579280E+00 -4.21252857E-01  7.65406305E+00
  9    9    9      O    8   --   1.15811457E+02  9.57374196E+00 -1.27303637E+00  7.57153531E+00
  10   10   10     O    8   --   9.85023203E+01  9.63136560E+00 -8.67848325E-01  7.61365142E+00
  11   11   11     O    8   --   1.17480011E+02  9.57927356E+00  6.01530337E-02  7.57921799E+00
  12   12   12     O    8   --   1.18970621E+02  9.63744765E+00 -1.05984702E-01  7.59018628E+00
  13   13   13     O    8   --   1.06724661E+02  9.59621974E+00  3.67445530E-01  7.57844217E+00
  14   14   14     O    8   --   1.13374038E+02  9.59389152E+00 -7.20322962E-02  7.58577051E+00
  15   15   15     O    8   --   1.04209397E+02  9.69637025E+00 -1.73448209E-02  7.65004024E+00
  16   16   16     O    8   --   1.04579964E+02  9.59190502E+00 -1.14286823E+00  7.57428053E+00
  17   17   17     O    8   --   1.20123056E+02  9.72859821E+00 -6.80132520E-02  7.65236023E+00
  18   18   18     O    8   --   1.02616604E+02  9.61295501E+00 -1.50016302E-01  7.58553532E+00
  19   19   19     O    8   --   1.14013998E+02  9.70542817E+00 -2.53638427E-02  7.65714117E+00
  20   20   20     O    8   --   1.19197316E+02  9.60412255E+00  7.87758648E-02  7.58643931E+00
  21   21   21     O    8   --   1.16860840E+02  9.73185273E+00  1.24082414E+00  7.65618998E+00
  22   22   22     O    8   --   1.09641692E+02  9.68978879E+00 -2.26707473E-01  7.65314367E+00
  23   23   23     O    8   --   9.11055237E+01  9.70951762E+00 -7.04995273E-01  7.67187595E+00
  24   24   24     O    8   --   1.10757923E+02  9.65332797E+00 -1.90607109E-01  7.58659063E+00
  25   25   25     O    8   --   1.22848058E+02  9.60982951E+00 -6.27317004E-01  7.58473904E+00
  26   26   26     O    8   --   1.04366265E+02  9.69745071E+00 -4.83858906E-01  7.65102778E+00
  27   27   27     O    8   --   1.22180916E+02  9.58727505E+00 -9.83511965E-01  7.57726219E+00
  28   28   28     O    8   --   1.15840840E+02  9.59072023E+00 -2.36122801E-01  7.57927482E+00
  29   29   29     O    8   --   1.47023846E+02  9.65452730E+00  2.92092268E-01  7.61678661E+00
  30   30   30     O    8   --   1.08423533E+02  9.58554255E+00  3.73747118E-01  7.57054464E+00
  31   31   31     Al   13  --   2.48579957E+01  1.05130191E+01  5.28427527E-01  4.90584318E-01
  32   32   32     Al   13  --   2.36551910E+01  1.03728014E+01  1.08765168E+00  4.84994047E-01
  33   33   33     Al   13  --   2.77546358E+01  1.03484433E+01  9.86535791E-01  5.06313646E-01
  34   34   34     Al   13  --   2.38424345E+01  1.04971210E+01  6.79902791E-01  4.92431910E-01
  35   35   35     Al   13  --   2.61369284E+01  1.04266210E+01 -4.03661238E-01  4.96659093E-01
  36   36   36     Al   13  --   2.27027067E+01  1.03318822E+01 -2.31617078E-01  4.85650924E-01
  37   37   37     Al   13  --   2.37427605E+01  1.03305021E+01  8.00882299E-02  4.89666085E-01
  38   38   38     Al   13  --   2.62941779E+01  1.08358661E+01 -7.82672677E-01  5.04211398E-01
  39   39   39     Al   13  --   2.54288161E+01  1.05660235E+01  2.34942136E-01  5.04134463E-01
  40   40   40     Al   13  --   2.57897601E+01  1.03207321E+01  6.42157786E-02  4.98641746E-01
  41   41   41     P    15  --   9.36852955E+01  1.28225864E+01  3.71683893E-01  2.72754758E+00
  42   42   42     P    15  --   1.93467861E+01  1.08976826E+01  7.48787881E-01  1.19251959E+00
  43   43   43     P    15  --   1.98158094E+01  1.10776720E+01  2.54655532E+00  1.19621688E+00
  44   44   44     P    15  --   1.94408972E+01  1.10307422E+01  7.70736959E-01  1.21811937E+00
------------------------------------------------------------------------------------------------
  Sum                            3.75070663E+03  4.23841713E+02 -1.54376512E-11  2.24000000E+02
```

critic2 took 12.4 s, reading the grids included, with 16 threads (AMD EPYC).

The basins hold 224.000 of the cell's 224 valence electrons, and fill 555.80 of its 555.80 Å³. An atom's charge is the valence count that the calculation gives it, less the electrons N in its basin. Its radius is that of a sphere of the basin's volume.

| Site | Atoms | Fractional position | Valence | N | Charge (e) | Volume (Å³) | Radius (Å) |
| --- | --- | --- | --- | --- | --- | --- | --- |
| Al1 | 1 | 0.189 0.119 0.301 | 3 | 0.491 | +2.509 | 3.68 | 0.96 |
| Al2 | 1 | 0.713 0.286 0.047 | 3 | 0.485 | +2.515 | 3.51 | 0.94 |
| Al3 | 1 | 0.923 0.511 0.352 | 3 | 0.506 | +2.494 | 4.11 | 0.99 |
| Al4 | 1 | 0.438 0.185 0.968 | 3 | 0.492 | +2.508 | 3.53 | 0.94 |
| Al5 | 1 | 0.004 0.668 0.631 | 3 | 0.497 | +2.503 | 3.87 | 0.97 |
| Al6 | 1 | 0.630 0.928 0.134 | 3 | 0.486 | +2.514 | 3.36 | 0.93 |
| Al7 | 1 | 0.809 0.965 0.836 | 3 | 0.490 | +2.510 | 3.52 | 0.94 |
| Al8 | 1 | 0.915 0.606 0.001 | 3 | 0.504 | +2.496 | 3.90 | 0.98 |
| Al9 | 1 | 0.265 0.455 0.169 | 3 | 0.504 | +2.496 | 3.77 | 0.97 |
| Al10 | 1 | 0.601 0.971 0.647 | 3 | 0.499 | +2.501 | 3.82 | 0.97 |
| P1 | 1 | 0.099 0.327 0.811 | 5 | 2.728 | +2.272 | 13.88 | 1.49 |
| P2 | 1 | 0.792 0.070 0.322 | 5 | 1.192 | +3.808 | 2.87 | 0.88 |
| P3 | 1 | 0.218 0.919 0.610 | 5 | 1.196 | +3.804 | 2.94 | 0.89 |
| P4 | 1 | 0.567 0.590 0.238 | 5 | 1.218 | +3.782 | 2.88 | 0.88 |
| N1 | 1 | 0.538 0.542 0.743 | 5 | 5.007 | -0.007 | 17.09 | 1.60 |
| N2 | 1 | 0.386 0.304 0.469 | 5 | 5.015 | -0.015 | 12.81 | 1.45 |
| N3 | 1 | 0.289 0.771 0.000 | 5 | 5.041 | -0.041 | 16.54 | 1.58 |
| N4 | 1 | 0.220 0.900 0.989 | 5 | 4.984 | +0.016 | 15.37 | 1.54 |
| N5 | 1 | 0.362 0.397 0.544 | 5 | 5.039 | -0.039 | 13.44 | 1.48 |
| N6 | 1 | 0.645 0.445 0.677 | 5 | 5.012 | -0.012 | 16.79 | 1.59 |
| O1 | 1 | 0.411 0.893 0.653 | 6 | 7.589 | -1.589 | 18.24 | 1.63 |
| O2 | 1 | 0.125 0.330 0.299 | 6 | 7.654 | -1.654 | 17.68 | 1.62 |
| O3 | 1 | 0.678 0.523 0.360 | 6 | 7.572 | -1.572 | 17.16 | 1.60 |
| O4 | 1 | 0.714 0.515 0.088 | 6 | 7.614 | -1.614 | 14.60 | 1.52 |
| O5 | 1 | 0.700 0.083 0.490 | 6 | 7.579 | -1.579 | 17.41 | 1.61 |
| O6 | 1 | 0.740 0.933 0.276 | 6 | 7.590 | -1.590 | 17.63 | 1.61 |
| O7 | 1 | 0.891 0.309 0.885 | 6 | 7.578 | -1.578 | 15.82 | 1.56 |
| O8 | 1 | 0.029 0.544 0.811 | 6 | 7.586 | -1.586 | 16.80 | 1.59 |
| O9 | 1 | 0.388 0.067 0.143 | 6 | 7.650 | -1.650 | 15.44 | 1.54 |
| O10 | 1 | 0.380 0.543 0.262 | 6 | 7.574 | -1.574 | 15.50 | 1.55 |
| O11 | 1 | 0.562 0.081 0.801 | 6 | 7.652 | -1.652 | 17.80 | 1.62 |
| O12 | 1 | 0.717 0.228 0.236 | 6 | 7.585 | -1.585 | 15.21 | 1.54 |
| O13 | 1 | 0.805 0.833 0.696 | 6 | 7.657 | -1.657 | 16.90 | 1.59 |
| O14 | 1 | 0.228 0.035 0.473 | 6 | 7.586 | -1.586 | 17.66 | 1.62 |
| O15 | 1 | 0.029 0.580 0.151 | 6 | 7.656 | -1.656 | 17.32 | 1.60 |
| O16 | 1 | 0.801 0.808 0.983 | 6 | 7.653 | -1.653 | 16.25 | 1.57 |
| O17 | 1 | 0.712 0.092 0.998 | 6 | 7.672 | -1.672 | 13.50 | 1.48 |
| O18 | 1 | 0.196 0.293 0.949 | 6 | 7.587 | -1.587 | 16.41 | 1.58 |
| O19 | 1 | 0.014 0.034 0.286 | 6 | 7.585 | -1.585 | 18.20 | 1.63 |
| O20 | 1 | 0.465 0.360 0.032 | 6 | 7.651 | -1.651 | 15.47 | 1.55 |
| O21 | 1 | 0.203 0.758 0.579 | 6 | 7.577 | -1.577 | 18.11 | 1.63 |
| O22 | 1 | 0.043 0.993 0.740 | 6 | 7.579 | -1.579 | 17.17 | 1.60 |
| O23 | 1 | 0.964 0.585 0.494 | 6 | 7.617 | -1.617 | 21.79 | 1.73 |
| O24 | 1 | 0.522 0.769 0.223 | 6 | 7.571 | -1.571 | 16.07 | 1.57 |

For an error bar the charges were found again in r²SCAN with lighter settings: 500 eV, a 2×1×1 mesh, a grid of 108×128×144 points and no rVV10.

```
* Integrated atomic properties
# Integrable properties 1 to 4
# Id   cp   ncp   Name  Z   mult     Volume            Pop             Lap          electrons
  1    1    1      N    7   --   1.15001036E+02  6.98125460E+00  1.15244510E-01  4.97933705E+00
  2    2    2      N    7   --   8.68810486E+01  7.05046025E+00  9.61343319E-02  5.06041743E+00
  3    3    3      N    7   --   1.11667417E+02  7.06652057E+00  9.37529659E-02  5.04042704E+00
  4    4    4      N    7   --   1.03906010E+02  6.98307233E+00 -3.94184423E-02  4.98404865E+00
  5    5    5      N    7   --   9.01902572E+01  7.00029430E+00  2.05964834E-02  4.99227648E+00
  6    6    6      N    7   --   1.13853898E+02  7.02779302E+00  4.11214221E-02  5.03837967E+00
  7    7    7      O    8   --   1.22748568E+02  9.58883687E+00 -2.23019465E+00  7.58463631E+00
  8    8    8      O    8   --   1.19161294E+02  9.67282519E+00 -4.62869743E-01  7.65215849E+00
  9    9    9      O    8   --   1.15804472E+02  9.67323270E+00 -4.29702748E-01  7.56882638E+00
  10   10   10     O    8   --   9.82979728E+01  9.65606516E+00  2.00475113E-01  7.61099689E+00
  11   11   11     O    8   --   1.17745345E+02  9.56105430E+00 -2.99654544E-02  7.57709656E+00
  12   12   12     O    8   --   1.19045950E+02  9.59089279E+00 -2.90844872E-01  7.58746708E+00
  13   13   13     O    8   --   1.06300086E+02  9.56199578E+00  4.20210819E-01  7.57385270E+00
  14   14   14     O    8   --   1.13272827E+02  9.60705876E+00  1.33998112E-01  7.58507347E+00
  15   15   15     O    8   --   1.03979675E+02  9.65357869E+00 -2.25054500E-03  7.64809257E+00
  16   16   16     O    8   --   1.04521274E+02  9.57500198E+00 -1.56362374E+00  7.57045882E+00
  17   17   17     O    8   --   1.20415739E+02  9.65962681E+00 -4.15329757E-01  7.65189538E+00
  18   18   18     O    8   --   1.02631516E+02  9.59704567E+00  1.32090222E-01  7.58311292E+00
  19   19   19     O    8   --   1.13903220E+02  9.69016481E+00  1.10127832E-01  7.65552632E+00
  20   20   20     O    8   --   1.19540291E+02  9.58855904E+00  2.06502651E-01  7.58468674E+00
  21   21   21     O    8   --   1.16804165E+02  9.71470405E+00  1.32232642E-01  7.65576951E+00
  22   22   22     O    8   --   1.09500013E+02  9.64834870E+00 -2.68571664E-01  7.65161434E+00
  23   23   23     O    8   --   9.09154459E+01  9.70822910E+00 -3.68276112E-01  7.67080005E+00
  24   24   24     O    8   --   1.10581726E+02  9.57048548E+00  3.08099942E-01  7.58292876E+00
  25   25   25     O    8   --   1.22204234E+02  9.57651365E+00 -2.27432157E-01  7.57938913E+00
  26   26   26     O    8   --   1.04110127E+02  9.69557247E+00 -2.38217408E-01  7.64897144E+00
  27   27   27     O    8   --   1.21964489E+02  9.62118287E+00 -4.89430196E-01  7.57355557E+00
  28   28   28     O    8   --   1.15669535E+02  9.58335235E+00  4.15463154E-01  7.57566710E+00
  29   29   29     O    8   --   1.47149178E+02  9.75428652E+00  6.10111999E-01  7.61731570E+00
  30   30   30     O    8   --   1.08050876E+02  9.56090031E+00  1.28986955E-01  7.56608719E+00
  31   31   31     Al   13  --   2.50515493E+01  1.02468419E+01  2.82558340E-01  4.93337681E-01
  32   32   32     Al   13  --   2.38746577E+01  1.03402255E+01 -3.91284992E-01  4.88002965E-01
  33   33   33     Al   13  --   2.79603585E+01  1.02950027E+01  4.02981830E-01  5.09029262E-01
  34   34   34     Al   13  --   2.39865316E+01  1.02490021E+01  2.83525944E-01  4.94899820E-01
  35   35   35     Al   13  --   2.63168809E+01  1.02769942E+01 -3.61619537E-01  4.99157924E-01
  36   36   36     Al   13  --   2.28264153E+01  1.04808813E+01  2.31918153E-01  4.87878001E-01
  37   37   37     Al   13  --   2.38873470E+01  1.01981275E+01 -2.02109563E-01  4.92065931E-01
  38   38   38     Al   13  --   2.65568648E+01  1.03620796E+01 -2.84949688E-01  5.06882115E-01
  39   39   39     Al   13  --   2.54707872E+01  1.03221994E+01 -1.92589386E-03  5.05490472E-01
  40   40   40     Al   13  --   2.59258799E+01  1.06732436E+01  2.03453490E+00  5.00928083E-01
  41   41   41     P    15  --   9.39913085E+01  1.27998087E+01 -8.87480287E-01  2.73142539E+00
  42   42   42     P    15  --   1.95036744E+01  1.10037668E+01 -6.93595502E-02  1.20372696E+00
  43   43   43     P    15  --   1.99953566E+01  1.08953907E+01  1.37199385E+00  1.20764842E+00
  44   44   44     P    15  --   1.95413412E+01  1.09158329E+01  1.48219483E+00  1.22865986E+00
------------------------------------------------------------------------------------------------
  Sum                            3.75070663E+03  4.22278306E+02  1.47060142E-12  2.23999999E+02
```

critic2 took 15.5 s, reading the grids included, with 16 threads (AMD EPYC).

Then they were found with those settings in the hybrid HSE06.

```
       N       E                     dE             d eps       ncg     rms          rms(c)
DAV:   1    -0.403143681067E+03   -0.40314E+03   -0.36648E+00   544   0.788E+00    0.124E+01
DAV:   2    -0.403183891362E+03   -0.40210E-01   -0.36944E-01   800   0.266E+00    0.173E+01
DAV:   3    -0.403179497775E+03    0.43936E-02   -0.25465E-02   760   0.775E-01    0.136E+01
DAV:   4    -0.403178015123E+03    0.14827E-02   -0.55611E-03   736   0.342E-01    0.103E+01
DAV:   5    -0.403177100899E+03    0.91422E-03   -0.57183E-04   328   0.132E-01    0.770E+00
DAV:   6    -0.403176539515E+03    0.56138E-03   -0.45107E-04   304   0.124E-01    0.576E+00
DAV:   7    -0.403176239032E+03    0.30048E-03   -0.35614E-04   320   0.124E-01    0.430E+00
DAV:   8    -0.403176086140E+03    0.15289E-03   -0.31056E-04   320   0.104E-01    0.320E+00
DAV:   9    -0.403176014100E+03    0.72039E-04   -0.22450E-04   304   0.964E-02    0.238E+00
DAV:  10    -0.403175981595E+03    0.32505E-04   -0.16940E-04   304   0.782E-02    0.176E+00
DAV:  11    -0.403175969114E+03    0.12481E-04   -0.11594E-04   304   0.698E-02    0.130E+00
DAV:  12    -0.403175965293E+03    0.38214E-05   -0.81803E-05   304   0.530E-02    0.957E-01
DAV:  13    -0.403175965164E+03    0.12827E-06   -0.52474E-05   304   0.482E-02    0.705E-01
DAV:  14    -0.403175966236E+03   -0.10711E-05   -0.36539E-05   304   0.335E-02
   1 F= -.40317597E+03 E0= -.40317597E+03  d E =-.670374E-19
```

```
* Integrated atomic properties
# Integrable properties 1 to 4
# Id   cp   ncp   Name  Z   mult     Volume            Pop             Lap          electrons
  1    1    1      N    7   --   1.15446253E+02  6.98083190E+00  1.32779726E-01  4.97986906E+00
  2    2    2      N    7   --   8.69654322E+01  7.04364817E+00  8.93198454E-02  5.05406626E+00
  3    3    3      N    7   --   1.12188519E+02  7.06549150E+00  5.68113458E-02  5.03994348E+00
  4    4    4      N    7   --   1.04259059E+02  6.97998529E+00 -4.24436452E-02  4.98132687E+00
  5    5    5      N    7   --   9.02878554E+01  6.99879653E+00  2.02605581E-02  4.99128368E+00
  6    6    6      N    7   --   1.14368079E+02  7.02548859E+00  8.50454727E-02  5.03697513E+00
  7    7    7      O    8   --   1.22578292E+02  9.58270917E+00 -2.18332380E+00  7.57886690E+00
  8    8    8      O    8   --   1.18969429E+02  9.66668621E+00 -4.49314629E-01  7.64615879E+00
  9    9    9      O    8   --   1.15669403E+02  9.66781468E+00 -4.21883945E-01  7.56356499E+00
  10   10   10     O    8   --   9.82019043E+01  9.65017962E+00  1.80898558E-01  7.60485573E+00
  11   11   11     O    8   --   1.17734390E+02  9.55658947E+00 -3.02028523E-02  7.57261714E+00
  12   12   12     O    8   --   1.19117831E+02  9.58499892E+00 -2.81245211E-01  7.58156712E+00
  13   13   13     O    8   --   1.06288388E+02  9.56230583E+00  3.93375728E-01  7.57408164E+00
  14   14   14     O    8   --   1.13204966E+02  9.60673571E+00  9.64566055E-02  7.58458742E+00
  15   15   15     O    8   --   1.03733728E+02  9.64670228E+00  2.43751460E-02  7.64120245E+00
  16   16   16     O    8   --   1.04440252E+02  9.56970322E+00 -1.54034964E+00  7.56509712E+00
  17   17   17     O    8   --   1.20162840E+02  9.65366990E+00 -4.39899771E-01  7.64602357E+00
  18   18   18     O    8   --   1.02582150E+02  9.59199830E+00  1.22101777E-01  7.57800500E+00
  19   19   19     O    8   --   1.13601655E+02  9.68304842E+00  1.04114834E-01  7.64875886E+00
  20   20   20     O    8   --   1.19464553E+02  9.58333421E+00  2.14616727E-01  7.57976502E+00
  21   21   21     O    8   --   1.16524899E+02  9.70781697E+00  1.10080157E-01  7.64884212E+00
  22   22   22     O    8   --   1.09188113E+02  9.64061673E+00 -2.46554223E-01  7.64398873E+00
  23   23   23     O    8   --   9.07675529E+01  9.70227624E+00 -3.56827101E-01  7.66463578E+00
  24   24   24     O    8   --   1.10791043E+02  9.57312829E+00  2.85535073E-01  7.58524443E+00
  25   25   25     O    8   --   1.22171727E+02  9.57111432E+00 -2.29612549E-01  7.57398316E+00
  26   26   26     O    8   --   1.03827043E+02  9.68804029E+00 -2.28775080E-01  7.64152428E+00
  27   27   27     O    8   --   1.21885109E+02  9.61607708E+00 -4.82544562E-01  7.56874032E+00
  28   28   28     O    8   --   1.15629030E+02  9.57896504E+00  4.51691123E-01  7.57138042E+00
  29   29   29     O    8   --   1.46883330E+02  9.75126472E+00  5.89102676E-01  7.61466393E+00
  30   30   30     O    8   --   1.07986124E+02  9.55651227E+00  1.21668257E-01  7.56158013E+00
  31   31   31     Al   13  --   2.51831786E+01  1.02565450E+01  2.76675935E-01  5.02558464E-01
  32   32   32     Al   13  --   2.39887685E+01  1.03502687E+01 -3.75876934E-01  4.97581486E-01
  33   33   33     Al   13  --   2.80871224E+01  1.03045274E+01  4.04517707E-01  5.18192896E-01
  34   34   34     Al   13  --   2.40920113E+01  1.02592780E+01  2.87465842E-01  5.04656313E-01
  35   35   35     Al   13  --   2.64664957E+01  1.02868473E+01 -3.45358371E-01  5.08621077E-01
  36   36   36     Al   13  --   2.29371825E+01  1.04913520E+01  2.34110255E-01  4.97779858E-01
  37   37   37     Al   13  --   2.40005267E+01  1.02085620E+01 -1.92708867E-01  5.01983839E-01
  38   38   38     Al   13  --   2.66843364E+01  1.03715102E+01 -2.69192279E-01  5.15922305E-01
  39   39   39     Al   13  --   2.55897366E+01  1.03315223E+01  5.63191353E-03  5.14368390E-01
  40   40   40     Al   13  --   2.60438692E+01  1.06826644E+01  1.99412933E+00  5.09908891E-01
  41   41   41     P    15  --   9.33709494E+01  1.27918189E+01 -8.88047079E-01  2.72374737E+00
  42   42   42     P    15  --   1.96161309E+01  1.10185194E+01 -7.69473728E-02  1.21824733E+00
  43   43   43     P    15  --   2.00910811E+01  1.09095355E+01  1.33546673E+00  1.22164151E+00
  44   44   44     P    15  --   1.96362933E+01  1.09288701E+01  1.46487659E+00  1.24158938E+00
------------------------------------------------------------------------------------------------
  Sum                            3.75070663E+03  4.22278351E+02 -3.42126327E-12  2.23999999E+02
```

The error bar is the root of the sum of the squares of the two changes in each element's mean. It covers the settings and the choice between these two functionals, and not the choice of how to divide space.

| Element | First run (e) | Lighter settings (e) | HSE06 (e) | ± |
| --- | --- | --- | --- | --- |
| Al | +2.505 | +2.502 | +2.493 | 0.010 |
| P | +3.416 | +3.407 | +3.399 | 0.013 |
| N | -0.016 | -0.016 | -0.014 | 0.002 |
| O | -1.609 | -1.607 | -1.602 | 0.005 |

Hirshfeld's rule divides space otherwise. It shares the density at each point among the atoms in proportion to their free, neutral densities, and usually gives smaller charges. Here it was applied to the smooth valence density of the first run.

```
* Integrated atomic properties
# Integrable properties 1 to 4
# Id   cp   ncp   Name  Z   mult     Volume            Pop             Lap          electrons
  1    1    1      N    7   --   1.03772231E+02  6.97126033E+00 -1.80983974E-01  4.95981729E+00
  2    2    2      N    7   --   8.04137415E+01  6.95145950E+00 -2.21939858E-01  4.95739855E+00
  3    3    3      N    7   --   9.63202582E+01  6.95280134E+00 -3.24525293E-01  4.94400838E+00
  4    4    4      N    7   --   9.38936058E+01  6.95464787E+00 -2.48633008E-01  4.92817887E+00
  5    5    5      N    7   --   8.42813183E+01  6.96811062E+00 -2.82381976E-01  4.97119081E+00
  6    6    6      N    7   --   1.00620965E+02  6.94402846E+00 -2.16000865E-01  4.95655126E+00
  7    7    7      O    8   --   6.45384371E+01  8.27804577E+00 -2.79780775E+00  6.24581544E+00
  8    8    8      O    8   --   5.64921500E+01  8.34227561E+00 -3.08440057E+00  6.29139543E+00
  9    9    9      O    8   --   6.39418432E+01  8.25646648E+00 -2.75368709E+00  6.23693206E+00
  10   10   10     O    8   --   5.31625999E+01  8.23583584E+00 -3.15180290E+00  6.20357261E+00
  11   11   11     O    8   --   6.31111758E+01  8.25895621E+00 -2.80790527E+00  6.24058789E+00
  12   12   12     O    8   --   6.36607774E+01  8.30010058E+00 -2.82033721E+00  6.23387189E+00
  13   13   13     O    8   --   5.93621215E+01  8.29191364E+00 -2.82346322E+00  6.25412844E+00
  14   14   14     O    8   --   5.71420303E+01  8.26853608E+00 -3.11606981E+00  6.24609060E+00
  15   15   15     O    8   --   5.31412498E+01  8.35930947E+00 -3.09534245E+00  6.29162011E+00
  16   16   16     O    8   --   5.90304894E+01  8.25934037E+00 -2.83572100E+00  6.22301430E+00
  17   17   17     O    8   --   5.80525828E+01  8.39942785E+00 -3.03862237E+00  6.30277502E+00
  18   18   18     O    8   --   5.68281833E+01  8.28599327E+00 -2.85753924E+00  6.24129443E+00
  19   19   19     O    8   --   5.57043943E+01  8.37768698E+00 -3.05394274E+00  6.30689460E+00
  20   20   20     O    8   --   6.27641738E+01  8.27973747E+00 -2.83866291E+00  6.24190838E+00
  21   21   21     O    8   --   5.77779379E+01  8.39287346E+00 -3.05539018E+00  6.29953956E+00
  22   22   22     O    8   --   5.40726405E+01  8.35635680E+00 -3.07261650E+00  6.29628271E+00
  23   23   23     O    8   --   4.88538394E+01  8.34084991E+00 -3.25851271E+00  6.28557685E+00
  24   24   24     O    8   --   5.87384312E+01  8.33438735E+00 -2.95564689E+00  6.25245974E+00
  25   25   25     O    8   --   6.51366972E+01  8.28318504E+00 -2.78815688E+00  6.23807297E+00
  26   26   26     O    8   --   5.41259932E+01  8.36126715E+00 -3.02821779E+00  6.29157996E+00
  27   27   27     O    8   --   6.71194721E+01  8.27566806E+00 -2.75923633E+00  6.24897896E+00
  28   28   28     O    8   --   6.27865427E+01  8.27303643E+00 -2.81536584E+00  6.24485474E+00
  29   29   29     O    8   --   6.80304968E+01  8.44330247E+00 -2.64569696E+00  6.38154038E+00
  30   30   30     O    8   --   6.14496478E+01  8.26547551E+00 -2.79692638E+00  6.23251749E+00
  31   31   31     Al   13  --   1.40858125E+02  1.25367212E+01  4.99800637E+00  2.55380514E+00
  32   32   32     Al   13  --   1.14813991E+02  1.24523458E+01  5.21626140E+00  2.60074450E+00
  33   33   33     Al   13  --   1.49613252E+02  1.23466882E+01  4.75531096E+00  2.53588018E+00
  34   34   34     Al   13  --   1.13259471E+02  1.25853289E+01  4.99752926E+00  2.61114568E+00
  35   35   35     Al   13  --   1.44546920E+02  1.24662462E+01  4.97323790E+00  2.57030639E+00
  36   36   36     Al   13  --   1.12489572E+02  1.24312333E+01  5.18640867E+00  2.62000109E+00
  37   37   37     Al   13  --   1.18767737E+02  1.24093206E+01  5.03021561E+00  2.59813115E+00
  38   38   38     Al   13  --   1.26502552E+02  1.28429021E+01  4.86566667E+00  2.54303000E+00
  39   39   39     Al   13  --   1.19752499E+02  1.25902019E+01  4.85358273E+00  2.55994051E+00
  40   40   40     Al   13  --   1.45565309E+02  1.23408839E+01  4.90060682E+00  2.55703187E+00
  41   41   41     P    15  --   1.42456150E+02  1.47574347E+01  3.93165946E+00  4.68111933E+00
  42   42   42     P    15  --   1.12903467E+02  1.41811827E+01  5.98773769E+00  4.51004246E+00
  43   43   43     P    15  --   1.19635157E+02  1.43548452E+01  6.06952331E+00  4.50688500E+00
  44   44   44     P    15  --   1.05216406E+02  1.42840419E+01  5.95978911E+00  4.50348733E+00
------------------------------------------------------------------------------------------------
  Sum                            3.75070663E+03  4.23841713E+02 -4.24371649E-11  2.24000000E+02
```

critic2 took 24.7 s, reading the grids included, with 16 threads (AMD EPYC).

| Element | Valence | Mean N | Hirshfeld charge (e) | Bader charge (e) |
| --- | --- | --- | --- | --- |
| Al | 3 | 2.575 | +0.425 | +2.505 |
| P | 5 | 4.550 | +0.450 | +3.416 |
| N | 5 | 4.953 | +0.047 | -0.016 |
| O | 6 | 6.264 | -0.264 | -1.609 |

The nominal charges are oxidation states that were assumed with the composition, and not calculated, so they need not be this structure's. Against them the mean Bader charges are Al +2.50 for +3 (83%), P +3.42 for -3 (the opposite sign), N -0.02 for +5 (the opposite sign) and O -1.61 for -2 (80%).

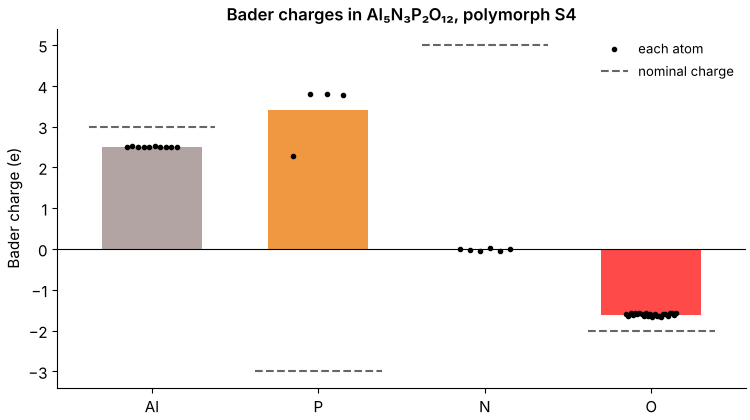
The Bader charge of each atom (dots) and each element's mean (bars), with the assumed nominal charges (dashed).

Neighbours are pairs with no third atom in the sphere that they span, and within 1.2 times either atom's nearest distance, with each distance scaled by the two covalent radii. A contact with under a fifth of the density of the densest one between the same elements is left out, as is one whose line dips twice. Along each pair's straight line the density of all electrons was interpolated, and its least value found. That lies close to the bond critical point of an unbent bond. It is low where closed shells touch, and higher where electrons are shared. Its place divides the distance into two radii.

| Pair | Distance (Å) | In the cell | Least density (e/Å³) | First radius (Å) | Second radius (Å) |
| --- | --- | --- | --- | --- | --- |
| N2–N5 | 1.097 | 1 | 4.800 | 0.55 | 0.55 |
| N3–N4 | 1.097 | 1 | 4.803 | 0.55 | 0.55 |
| N1–N6 | 1.098 | 1 | 4.803 | 0.55 | 0.55 |
| P4–O24 | 1.502 | 1 | 1.619 | 0.62 | 0.89 |
| P4–O10 | 1.516 | 1 | 1.556 | 0.62 | 0.89 |
| P2–O19 | 1.518 | 1 | 1.555 | 0.61 | 0.91 |
| P2–O6 | 1.524 | 1 | 1.548 | 0.61 | 0.91 |
| P3–O14 | 1.524 | 1 | 1.514 | 0.61 | 0.91 |
| P2–O5 | 1.527 | 1 | 1.525 | 0.61 | 0.92 |
| P3–O21 | 1.534 | 1 | 1.511 | 0.61 | 0.92 |
| P2–O12 | 1.536 | 1 | 1.495 | 0.61 | 0.92 |
| P3–O1 | 1.536 | 1 | 1.489 | 0.61 | 0.92 |
| P4–O3 | 1.537 | 1 | 1.503 | 0.61 | 0.92 |
| P3–O22 | 1.538 | 1 | 1.492 | 0.62 | 0.92 |
| P1–O7 | 1.547 | 1 | 1.416 | 0.62 | 0.93 |
| P1–O18 | 1.591 | 1 | 1.302 | 0.64 | 0.95 |
| P4–O4 | 1.593 | 1 | 1.336 | 0.64 | 0.96 |
| P1–O8 | 1.821 | 1 | 0.831 | 0.73 | 1.09 |
| Al3–O23 | 1.693 | 1 | 0.787 | 0.73 | 0.97 |
| Al5–O23 | 1.707 | 1 | 0.755 | 0.73 | 0.97 |
| Al2–O7 | 1.726 | 1 | 0.696 | 0.74 | 0.98 |
| Al9–O20 | 1.730 | 1 | 0.724 | 0.74 | 0.99 |
| Al10–O1 | 1.730 | 1 | 0.680 | 0.74 | 0.99 |
| Al1–O14 | 1.731 | 1 | 0.671 | 0.74 | 0.99 |
| Al8–O16 | 1.732 | 1 | 0.721 | 0.74 | 0.99 |
| Al1–O19 | 1.737 | 1 | 0.673 | 0.75 | 0.99 |
| Al6–O6 | 1.751 | 1 | 0.657 | 0.75 | 1.00 |
| Al1–O9 | 1.753 | 1 | 0.677 | 0.75 | 1.00 |
| Al10–O13 | 1.756 | 1 | 0.671 | 0.76 | 1.00 |
| Al10–O5 | 1.757 | 1 | 0.638 | 0.76 | 1.00 |
| Al5–O13 | 1.758 | 1 | 0.666 | 0.76 | 1.00 |
| Al10–O11 | 1.760 | 1 | 0.659 | 0.76 | 1.00 |
| Al3–O3 | 1.765 | 1 | 0.638 | 0.76 | 1.01 |
| Al9–O10 | 1.766 | 1 | 0.623 | 0.76 | 1.01 |
| Al2–O12 | 1.772 | 1 | 0.621 | 0.76 | 1.01 |
| Al1–O2 | 1.776 | 1 | 0.630 | 0.75 | 1.03 |
| Al4–O11 | 1.779 | 1 | 0.630 | 0.75 | 1.03 |
| Al7–O22 | 1.781 | 1 | 0.604 | 0.77 | 1.02 |
| Al9–O15 | 1.790 | 1 | 0.628 | 0.75 | 1.04 |
| Al5–O21 | 1.792 | 1 | 0.591 | 0.75 | 1.04 |
| Al2–O20 | 1.794 | 1 | 0.610 | 0.75 | 1.04 |
| Al8–O15 | 1.797 | 1 | 0.605 | 0.75 | 1.04 |
| Al4–O18 | 1.802 | 1 | 0.580 | 0.76 | 1.05 |
| Al7–O16 | 1.808 | 1 | 0.582 | 0.76 | 1.05 |
| Al8–O8 | 1.808 | 1 | 0.599 | 0.76 | 1.05 |
| Al6–O24 | 1.809 | 1 | 0.545 | 0.76 | 1.05 |
| Al6–O16 | 1.816 | 1 | 0.575 | 0.76 | 1.05 |
| Al4–O9 | 1.817 | 1 | 0.577 | 0.76 | 1.05 |
| Al4–O20 | 1.819 | 1 | 0.575 | 0.76 | 1.06 |
| Al6–O9 | 1.824 | 1 | 0.564 | 0.77 | 1.06 |
| Al8–O4 | 1.833 | 1 | 0.547 | 0.77 | 1.06 |
| Al3–O2 | 1.834 | 1 | 0.550 | 0.77 | 1.06 |
| Al9–O2 | 1.834 | 1 | 0.561 | 0.77 | 1.06 |
| Al2–O17 | 1.836 | 1 | 0.543 | 0.77 | 1.06 |
| Al7–O17 | 1.853 | 1 | 0.527 | 0.78 | 1.07 |
| Al7–O13 | 1.878 | 1 | 0.497 | 0.79 | 1.09 |
| Al5–O8 | 1.894 | 1 | 0.466 | 0.80 | 1.10 |
| Al7–O11 | 1.898 | 1 | 0.481 | 0.78 | 1.12 |
| Al3–O15 | 1.909 | 1 | 0.462 | 0.78 | 1.13 |
| Al6–O17 | 1.916 | 1 | 0.453 | 0.79 | 1.13 |
| Al4–O17 | 2.030 | 1 | 0.344 | 0.83 | 1.20 |
| Al3–Al9 | 2.563 | 1 | 0.238 | 1.00 | 1.56 |

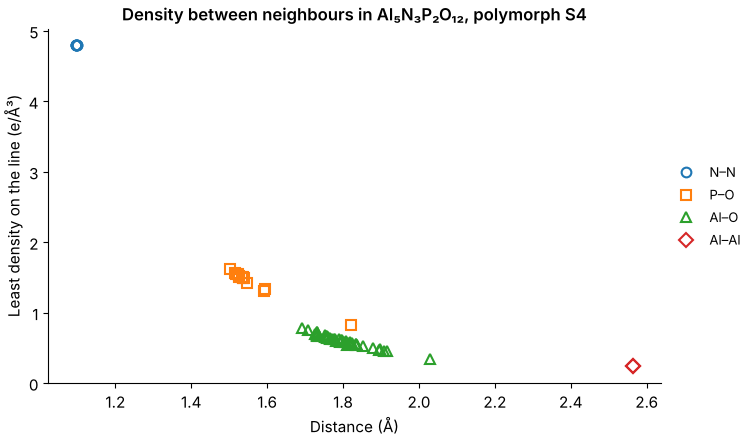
The least electron density on the straight line between each pair of neighbours, against their distance.

This is the density in e/Å³ along the densest contact of each pair of elements, against the share of the way from the first atom to the second.

| Share | N–N, 1.10 Å | P–O, 1.50 Å | Al–O, 1.69 Å | Al–Al, 2.56 Å |
| --- | --- | --- | --- | --- |
| 0.15 | 23.7 | 45.7 | 29.5 | 8.15 |
| 0.20 | 9.43 | 18.4 | 13.1 | 2.14 |
| 0.25 | 6.03 | 7.15 | 5.51 | 0.651 |
| 0.30 | 5.23 | 3.13 | 2.39 | 0.312 |
| 0.35 | 5.01 | 1.89 | 1.21 | 0.246 |
| 0.40 | 4.9 | 1.62 | 0.832 | 0.239 |
| 0.45 | 4.83 | 1.7 | 0.801 | 0.242 |
| 0.50 | 4.8 | 1.93 | 0.947 | 0.245 |
| 0.55 | 4.83 | 2.27 | 1.23 | 0.247 |
| 0.60 | 4.91 | 2.72 | 1.66 | 0.249 |
| 0.65 | 5.02 | 3.33 | 2.27 | 0.259 |
| 0.70 | 5.24 | 4.13 | 3.14 | 0.325 |
| 0.75 | 6.04 | 5.1 | 4.3 | 0.66 |
| 0.80 | 9.43 | 6.26 | 5.7 | 2.15 |
| 0.85 | 23.7 | 9.11 | 7.75 | 8.15 |

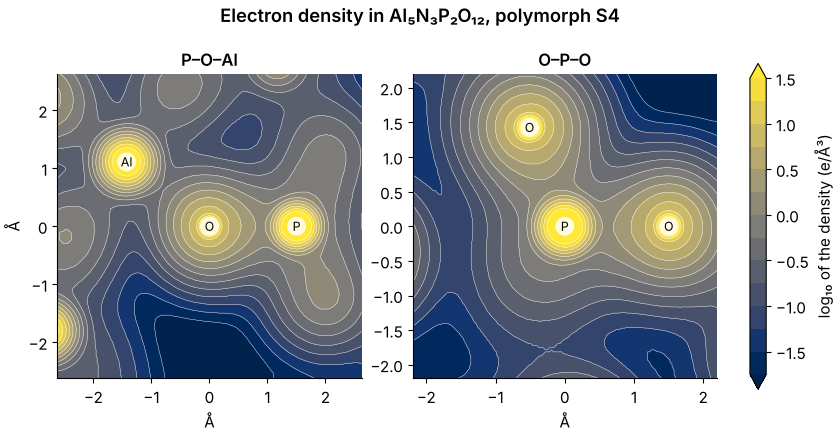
The density of all electrons in planes through P–O–Al and O–P–O, with contours a quarter of a decade apart. Atoms within 0.35 Å of a plane are labelled.

The electron localisation function, ELF, is near 1 where electrons pair, 0.5 in a uniform gas, and near 0 between closed shells. It was found from the smooth valence orbitals on a grid of 48×54×56 points, so it is only qualitative near a nucleus, and means nothing inside the cores. These are its values along the same lines.

| Share | N–N | P–O | Al–O | Al–Al |
| --- | --- | --- | --- | --- |
| 0.25 | 0.50 | 0.29 | 0.18 | 0.05 |
| 0.30 | 0.65 | 0.51 | 0.35 | 0.09 |
| 0.35 | 0.76 | 0.68 | 0.52 | 0.12 |
| 0.40 | 0.83 | 0.77 | 0.65 | 0.14 |
| 0.45 | 0.86 | 0.82 | 0.74 | 0.14 |
| 0.50 | 0.87 | 0.84 | 0.80 | 0.14 |
| 0.55 | 0.86 | 0.85 | 0.83 | 0.14 |
| 0.60 | 0.83 | 0.84 | 0.85 | 0.14 |
| 0.65 | 0.76 | 0.81 | 0.85 | 0.12 |
| 0.70 | 0.65 | 0.76 | 0.83 | 0.09 |
| 0.75 | 0.50 | 0.67 | 0.77 | 0.05 |

| Pair | Mean ELF where the density is least |
| --- | --- |
| N–N | 0.87 |
| P–O | 0.78 |
| Al–O | 0.73 |
| Al–Al | 0.14 |

Only the outer shell of Al counts in this ELF, which raises it beside that element even where a bond is ionic. A high value there doesn't show covalent bonding.

Its maxima above 0.6 that lie over 0.45 Å from every nucleus mark bonding pairs, lone pairs, or the closed outer shell of an anion or a cation. One this close to a heavy atom can lie inside its core. In a void with almost no density the function is unreliable. Those over 0.5 Å beyond the nearest atom's covalent radius aren't listed. This is the highest beside each site.

| Nearest site | ELF | Fractional position | Distance (Å) | Next nearest | Its distance (Å) |
| --- | --- | --- | --- | --- | --- |
| P1 | 1.00 | 0.167 0.296 0.732 | 0.80 | O18 | 2.09 |
| N4 | 0.97 | 0.167 0.981 0.982 | 0.71 | N3 | 1.81 |
| N6 | 0.97 | 0.708 0.389 0.625 | 0.70 | N1 | 1.80 |
| N1 | 0.97 | 0.479 0.611 0.786 | 0.72 | N6 | 1.82 |
| N2 | 0.96 | 0.396 0.241 0.429 | 0.70 | N5 | 1.79 |
| N3 | 0.96 | 0.333 0.685 0.000 | 0.73 | N4 | 1.83 |
| N5 | 0.96 | 0.333 0.463 0.589 | 0.71 | N2 | 1.80 |
| O21 | 0.88 | 0.271 0.722 0.536 | 0.58 | P3 | 1.85 |
| O22 | 0.88 | 0.062 0.037 0.768 | 0.58 | P3 | 1.82 |
| O6 | 0.88 | 0.750 0.870 0.321 | 0.65 | P2 | 1.88 |
| O3 | 0.88 | 0.646 0.481 0.411 | 0.59 | P4 | 1.90 |
| O5 | 0.88 | 0.729 0.130 0.518 | 0.63 | P2 | 1.87 |
| O4 | 0.88 | 0.708 0.444 0.071 | 0.68 | Al2 | 1.44 |
| O12 | 0.88 | 0.729 0.278 0.268 | 0.61 | P2 | 1.79 |
| O10 | 0.88 | 0.333 0.556 0.321 | 0.57 | P4 | 1.78 |
| O1 | 0.88 | 0.417 0.852 0.714 | 0.64 | Al10 | 1.89 |
| O19 | 0.88 | 0.062 0.963 0.286 | 0.62 | P2 | 1.89 |
| O17 | 0.88 | 0.771 0.056 0.929 | 0.72 | Al7 | 1.18 |
| O8 | 0.88 | 0.021 0.593 0.750 | 0.67 | Al5 | 1.23 |
| O7 | 0.87 | 0.854 0.296 0.839 | 0.61 | P1 | 1.86 |
| O18 | 0.87 | 0.292 0.259 0.946 | 0.68 | Al4 | 1.14 |
| O11 | 0.87 | 0.542 0.056 0.750 | 0.63 | Al10 | 1.20 |
| O15 | 0.87 | 0.021 0.648 0.143 | 0.58 | Al8 | 1.86 |
| O24 | 0.87 | 0.583 0.815 0.196 | 0.67 | Al6 | 1.18 |
| O20 | 0.87 | 0.458 0.296 0.000 | 0.69 | Al4 | 1.14 |
| O13 | 0.87 | 0.875 0.778 0.661 | 0.64 | Al5 | 1.13 |
| O16 | 0.87 | 0.833 0.722 0.982 | 0.72 | Al8 | 1.04 |
| O9 | 0.87 | 0.312 0.074 0.196 | 0.62 | Al1 | 1.15 |
| O2 | 0.87 | 0.146 0.259 0.321 | 0.62 | Al1 | 1.21 |
| O14 | 0.87 | 0.250 0.093 0.482 | 0.60 | Al1 | 1.84 |
| O23 | 0.85 | 0.979 0.630 0.536 | 0.65 | Al5 | 1.08 |

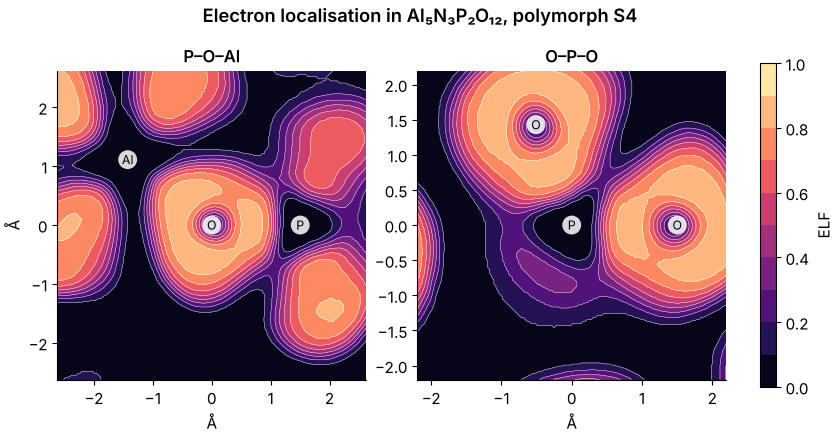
The electron localisation function of the valence electrons in planes through P–O–Al and O–P–O. Atoms within 0.35 Å of a plane are labelled, and values inside their cores mean nothing. Any specks or ragged edges where the density is low are numerical noise.

VASP averages an electron's electrostatic energy in the smooth density over a small sphere round each nucleus. Between atoms of one element, a lower energy tends to bind the core electrons more tightly. It isn't a core level, which also feels exchange and correlation, and the true shape of the atom's own shells inside its sphere. So calculated core levels can split by more or less. These are VASP's values in eV, with the atoms in order of atomic number.

```
 average (electrostatic) potential at core
       1-124.4920       2-124.3260       3-124.8928       4-124.8872       5-124.3688
       6-124.5308       7-120.8411       8-120.5904       9-121.0872      10-121.6133
      11-120.8274      12-120.7182      13-120.3587      14-121.1028      15-120.2719
      16-121.1727      17-120.1769      18-120.8189      19-119.9176      20-120.7433
      21-120.6789      22-120.2566      23-119.9090      24-120.5041      25-120.7559
      26-120.5414      27-120.5679      28-120.6209      29-119.0798      30-120.7187
      31 -78.5705      32 -78.6751      33 -78.8810      34 -78.5828      35 -78.3912
      36 -78.4519      37 -78.5278      38 -79.2081      39 -79.1539      40 -78.5656
      41-134.7130      42-136.2152      43-136.2706      44-136.6301
```

| Site | Energy at the core (eV) | Below the element's mean (eV) | Madelung potential of the Bader charges (V) | Of the nominal charges (V) |
| --- | --- | --- | --- | --- |
| Al1 | -78.570 | -0.13 | -29.74 | -51.80 |
| Al2 | -78.675 | -0.03 | -30.35 | -47.48 |
| Al3 | -78.881 | +0.18 | -28.58 | -37.13 |
| Al4 | -78.583 | -0.12 | -29.30 | -29.83 |
| Al5 | -78.391 | -0.31 | -29.66 | -33.55 |
| Al6 | -78.452 | -0.25 | -29.35 | -50.10 |
| Al7 | -78.528 | -0.17 | -28.83 | -37.18 |
| Al8 | -79.208 | +0.51 | -28.85 | -40.63 |
| Al9 | -79.154 | +0.45 | -28.50 | -29.84 |
| Al10 | -78.566 | -0.14 | -28.86 | -39.91 |
| P1 | -134.713 | -1.24 | -27.77 | +11.70 |
| P2 | -136.215 | +0.26 | -44.74 | -22.87 |
| P3 | -136.271 | +0.31 | -44.78 | -15.80 |
| P4 | -136.630 | +0.67 | -44.74 | -12.21 |
| N1 | -124.492 | -0.09 | -3.33 | +27.33 |
| N2 | -124.326 | -0.26 | -1.67 | +2.66 |
| N3 | -124.893 | +0.31 | -1.72 | +14.67 |
| N4 | -124.887 | +0.30 | -2.85 | +7.25 |
| N5 | -124.369 | -0.21 | -1.31 | +14.17 |
| N6 | -124.531 | -0.05 | -3.15 | +24.65 |
| O1 | -120.841 | +0.26 | +25.19 | +7.20 |
| O2 | -120.590 | +0.01 | +23.52 | +27.40 |
| O3 | -121.087 | +0.51 | +24.29 | +4.66 |
| O4 | -121.613 | +1.04 | +25.22 | -0.93 |
| O5 | -120.827 | +0.25 | +25.50 | -2.01 |
| O6 | -120.718 | +0.14 | +25.32 | -15.04 |
| O7 | -120.359 | -0.22 | +19.59 | +7.32 |
| O8 | -121.103 | +0.52 | +21.09 | +23.38 |
| O9 | -120.272 | -0.31 | +23.24 | +23.65 |
| O10 | -121.173 | +0.59 | +24.48 | +9.51 |
| O11 | -120.177 | -0.40 | +23.46 | +36.41 |
| O12 | -120.819 | +0.24 | +25.38 | -9.49 |
| O13 | -119.918 | -0.66 | +23.66 | +25.84 |
| O14 | -120.743 | +0.17 | +25.78 | -11.22 |
| O15 | -120.679 | +0.10 | +23.14 | +27.26 |
| O16 | -120.257 | -0.32 | +23.74 | +27.17 |
| O17 | -119.909 | -0.67 | +23.57 | +22.86 |
| O18 | -120.504 | -0.07 | +20.12 | +9.88 |
| O19 | -120.756 | +0.18 | +25.02 | -12.69 |
| O20 | -120.541 | -0.04 | +23.42 | +36.85 |
| O21 | -120.568 | -0.01 | +24.25 | +0.13 |
| O22 | -120.621 | +0.04 | +25.10 | -0.45 |
| O23 | -119.080 | -1.50 | +20.59 | +34.21 |
| O24 | -120.719 | +0.14 | +24.31 | -8.77 |

The Madelung potentials are Ewald sums over point charges at the other nuclei. A higher one binds electrons more tightly, but it leaves out the atom's own charge and the shapes of its neighbours, so it need not follow small shifts. Their energy, E = ½ Σ qV, is -25.22 eV per atom with the Bader charges and -13.04 with the nominal ones.

## Local structure and the atoms' vibrations of polymorph S4

The phonons here are calculated in the learned interatomic potential that was used for the structure search.

Total scattering and X-ray absorption fine structure see distances between atoms, blurred by vibration. Neighbours tend to move together, so the blur is less than their separate motions would give. For two atoms joined by the unit vector d, the mean square relative displacement is σ² = d·U₁·d + d·U₂·d − 2⟨(d·u₁)(d·u₂)⟩, where U is an atom's own mean square displacement and the last term is summed over all the phonons with their phases.

### Polymorph S4

The phonons are the learned potential's, from a supercell of 3212 atoms and a mesh of 8×6×6 wave vectors. Distances are those of its static structure, with no thermal expansion.

#### Near contacts

Each row is a set of contacts that symmetry makes equal, in the first shell of its two elements. Two elements are listed if their shortest distance is within 1.25 times the larger of their nearest-neighbour distances. A shell ends at the widest gap in their distances that begins within 1.35 times the shortest. σ² is in Å². The last column is the share of the two atoms' separate motion at 300 K that their moving together removes.

| Pair | Length (Å) | In the primitive cell | σ² at 20 K | σ² at 100 K | σ² at 200 K | σ² at 300 K | σ² at 450 K | σ² at 600 K | Correlation |
| --- | --- | --- | --- | --- | --- | --- | --- | --- | --- |
| N–N | 1.095 | 1 | 0.0010 | 0.0010 | 0.0010 | 0.0010 | 0.0010 | 0.0010 | 100% |
| N–N | 1.098 | 1 | 0.0010 | 0.0010 | 0.0010 | 0.0010 | 0.0010 | 0.0010 | 100% |
| N–N | 1.098 | 1 | 0.0010 | 0.0010 | 0.0010 | 0.0010 | 0.0010 | 0.0010 | 99% |
| Al–O | 1.689 | 1 | 0.0018 | 0.0019 | 0.0019 | 0.0020 | 0.0022 | 0.0025 | 81% |
| Al–O | 1.702 | 1 | 0.0019 | 0.0019 | 0.0020 | 0.0021 | 0.0023 | 0.0027 | 80% |
| Al–O | 1.714 | 1 | 0.0020 | 0.0020 | 0.0021 | 0.0023 | 0.0026 | 0.0031 | 81% |
| Al–O | 1.726 | 1 | 0.0021 | 0.0021 | 0.0021 | 0.0022 | 0.0025 | 0.0029 | 83% |
| Al–O | 1.727 | 1 | 0.0020 | 0.0020 | 0.0021 | 0.0023 | 0.0026 | 0.0031 | 88% |
| Al–O | 1.729 | 1 | 0.0020 | 0.0020 | 0.0021 | 0.0023 | 0.0027 | 0.0031 | 87% |
| Al–O | 1.731 | 1 | 0.0021 | 0.0021 | 0.0022 | 0.0023 | 0.0027 | 0.0032 | 83% |
| Al–O | 1.733 | 1 | 0.0021 | 0.0021 | 0.0021 | 0.0023 | 0.0026 | 0.0030 | 79% |
| Al–O | 1.749 | 1 | 0.0022 | 0.0022 | 0.0023 | 0.0026 | 0.0030 | 0.0036 | 87% |
| Al–O | 1.749 | 1 | 0.0022 | 0.0022 | 0.0023 | 0.0024 | 0.0028 | 0.0033 | 79% |
| Al–O | 1.754 | 1 | 0.0022 | 0.0022 | 0.0023 | 0.0024 | 0.0028 | 0.0033 | 79% |
| Al–O | 1.754 | 1 | 0.0022 | 0.0022 | 0.0023 | 0.0024 | 0.0028 | 0.0033 | 80% |
| Al–O | 1.757 | 1 | 0.0022 | 0.0022 | 0.0023 | 0.0025 | 0.0028 | 0.0033 | 79% |
| Al–O | 1.757 | 1 | 0.0022 | 0.0022 | 0.0023 | 0.0025 | 0.0029 | 0.0034 | 78% |
| Al–O | 1.760 | 1 | 0.0022 | 0.0023 | 0.0023 | 0.0025 | 0.0029 | 0.0035 | 80% |
| Al–O | 1.764 | 1 | 0.0023 | 0.0023 | 0.0024 | 0.0026 | 0.0031 | 0.0036 | 81% |
| Al–O | 1.766 | 1 | 0.0023 | 0.0023 | 0.0024 | 0.0026 | 0.0030 | 0.0036 | 78% |
| Al–O | 1.775 | 1 | 0.0023 | 0.0023 | 0.0024 | 0.0026 | 0.0030 | 0.0036 | 79% |
| Al–O | 1.777 | 1 | 0.0023 | 0.0023 | 0.0024 | 0.0027 | 0.0032 | 0.0038 | 78% |
| Al–O | 1.782 | 1 | 0.0023 | 0.0023 | 0.0024 | 0.0026 | 0.0031 | 0.0037 | 75% |
| Al–O | 1.787 | 1 | 0.0024 | 0.0024 | 0.0025 | 0.0028 | 0.0033 | 0.0039 | 78% |
| Al–O | 1.788 | 1 | 0.0024 | 0.0024 | 0.0025 | 0.0028 | 0.0033 | 0.0040 | 80% |
| Al–O | 1.790 | 1 | 0.0024 | 0.0025 | 0.0026 | 0.0028 | 0.0033 | 0.0040 | 75% |
| Al–O | 1.794 | 1 | 0.0025 | 0.0025 | 0.0027 | 0.0030 | 0.0037 | 0.0044 | 78% |
| Al–O | 1.798 | 1 | 0.0025 | 0.0025 | 0.0026 | 0.0029 | 0.0034 | 0.0041 | 77% |
| Al–O | 1.805 | 1 | 0.0025 | 0.0025 | 0.0026 | 0.0029 | 0.0036 | 0.0043 | 74% |
| Al–O | 1.806 | 1 | 0.0025 | 0.0025 | 0.0026 | 0.0029 | 0.0034 | 0.0041 | 75% |
| Al–O | 1.807 | 1 | 0.0026 | 0.0026 | 0.0027 | 0.0030 | 0.0036 | 0.0043 | 74% |
| Al–O | 1.822 | 1 | 0.0026 | 0.0027 | 0.0028 | 0.0031 | 0.0037 | 0.0045 | 74% |
| Al–O | 1.823 | 1 | 0.0026 | 0.0027 | 0.0028 | 0.0031 | 0.0038 | 0.0046 | 74% |
| Al–O | 1.823 | 1 | 0.0026 | 0.0026 | 0.0028 | 0.0030 | 0.0037 | 0.0044 | 76% |
| Al–O | 1.825 | 1 | 0.0028 | 0.0028 | 0.0030 | 0.0033 | 0.0040 | 0.0049 | 77% |
| Al–O | 1.825 | 1 | 0.0027 | 0.0028 | 0.0029 | 0.0033 | 0.0040 | 0.0049 | 73% |
| Al–O | 1.829 | 1 | 0.0029 | 0.0029 | 0.0033 | 0.0038 | 0.0047 | 0.0059 | 70% |
| Al–O | 1.835 | 1 | 0.0027 | 0.0028 | 0.0030 | 0.0033 | 0.0041 | 0.0050 | 72% |
| Al–O | 1.835 | 1 | 0.0027 | 0.0027 | 0.0029 | 0.0033 | 0.0040 | 0.0049 | 73% |
| Al–O | 1.852 | 1 | 0.0028 | 0.0028 | 0.0030 | 0.0034 | 0.0042 | 0.0051 | 69% |
| Al–O | 1.881 | 1 | 0.0031 | 0.0032 | 0.0034 | 0.0039 | 0.0050 | 0.0061 | 68% |
| Al–O | 1.890 | 1 | 0.0033 | 0.0033 | 0.0037 | 0.0042 | 0.0054 | 0.0067 | 67% |
| Al–O | 1.900 | 1 | 0.0033 | 0.0033 | 0.0037 | 0.0043 | 0.0056 | 0.0069 | 64% |
| Al–O | 1.909 | 1 | 0.0035 | 0.0035 | 0.0039 | 0.0046 | 0.0059 | 0.0074 | 69% |
| Al–O | 1.914 | 1 | 0.0033 | 0.0034 | 0.0039 | 0.0046 | 0.0059 | 0.0074 | 61% |
| Al–O | 2.015 | 1 | 0.0046 | 0.0050 | 0.0063 | 0.0081 | 0.0112 | 0.0144 | 44% |
| Al–O | 2.173 | 1 | 0.0056 | 0.0067 | 0.0097 | 0.0131 | 0.0187 | 0.0244 | 10% |
| P–O | 1.499 | 1 | 0.0014 | 0.0014 | 0.0014 | 0.0014 | 0.0015 | 0.0016 | 89% |
| P–O | 1.513 | 1 | 0.0014 | 0.0014 | 0.0014 | 0.0014 | 0.0015 | 0.0017 | 92% |
| P–O | 1.514 | 1 | 0.0014 | 0.0014 | 0.0014 | 0.0014 | 0.0015 | 0.0017 | 84% |
| P–O | 1.519 | 1 | 0.0014 | 0.0014 | 0.0015 | 0.0015 | 0.0016 | 0.0017 | 88% |
| P–O | 1.520 | 1 | 0.0014 | 0.0014 | 0.0014 | 0.0015 | 0.0016 | 0.0017 | 89% |
| P–O | 1.520 | 1 | 0.0014 | 0.0014 | 0.0015 | 0.0015 | 0.0016 | 0.0018 | 87% |
| P–O | 1.529 | 1 | 0.0015 | 0.0015 | 0.0015 | 0.0015 | 0.0016 | 0.0018 | 89% |
| P–O | 1.531 | 1 | 0.0015 | 0.0015 | 0.0015 | 0.0015 | 0.0016 | 0.0018 | 87% |
| P–O | 1.532 | 1 | 0.0015 | 0.0015 | 0.0015 | 0.0015 | 0.0016 | 0.0018 | 90% |
| P–O | 1.533 | 1 | 0.0015 | 0.0015 | 0.0015 | 0.0015 | 0.0017 | 0.0018 | 88% |
| P–O | 1.534 | 1 | 0.0015 | 0.0015 | 0.0015 | 0.0015 | 0.0017 | 0.0018 | 89% |
| P–O | 1.542 | 1 | 0.0015 | 0.0015 | 0.0015 | 0.0016 | 0.0017 | 0.0019 | 87% |
| P–O | 1.581 | 1 | 0.0018 | 0.0018 | 0.0018 | 0.0019 | 0.0021 | 0.0024 | 85% |
| P–O | 1.585 | 1 | 0.0018 | 0.0018 | 0.0018 | 0.0019 | 0.0021 | 0.0024 | 91% |
| P–O | 1.812 | 1 | 0.0034 | 0.0035 | 0.0040 | 0.0048 | 0.0062 | 0.0078 | 64% |

Where a shell is narrow, a measurement sees its thermal σ² and the static variance of its lengths added together. By kind, and split at any gap of over 0.2 Å, these are:

| Pair | Contacts in the primitive cell | Mean length (Å) | Static variance (Å²) | Thermal σ² at 20 K (Å²) | At 300 K | Range of lengths (Å) | Range of σ² at 300 K |
| --- | --- | --- | --- | --- | --- | --- | --- |
| N–N | 3 | 1.097 | 0.0000 | 0.0010 | 0.0010 | 1.095 to 1.098 | 0.0010 to 0.0010 |
| Al–O | 44 | 1.805 | 0.0072 | 0.0026 | 0.0033 | 1.689 to 2.173 | 0.0020 to 0.0131 |
| P–O from 1.50 Å | 14 | 1.532 | 0.0005 | 0.0015 | 0.0016 | 1.499 to 1.585 | 0.0014 to 0.0019 |
| P–O from 1.81 Å | 1 | 1.812 | 0.0000 | 0.0034 | 0.0048 | 1.812 to 1.812 | 0.0048 to 0.0048 |

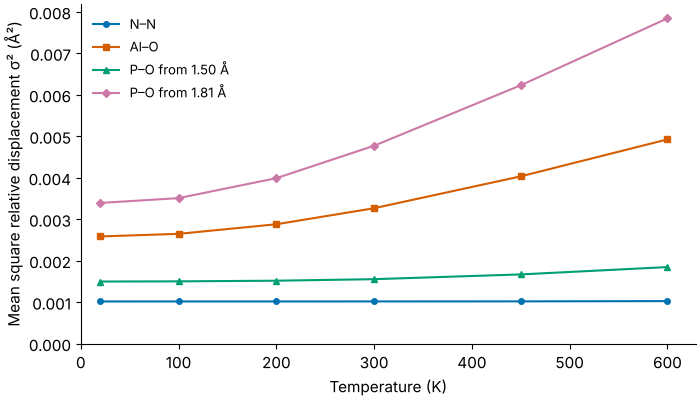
The mean σ² of each kind of near contact in S4. A stiff bond has a small value that rises slowly.

#### Pair distribution

Every pair within 13.5 Å adds a Gaussian of variance σ² at its distance. With ρᵢⱼ(r) the pairs of two elements per Å and per atom, each counted from both of its atoms, ρ the atoms per Å³ and w an element's weight, G(r) = Σ wᵢ·wⱼ·ρᵢⱼ(r)/(⟨w⟩²·r) − 4πr·ρ. Here ρ = 1/12.689. For X-rays w is taken as the atomic number, and for neutrons it is the natural element's scattering length in pymatgen's table. At 300 K, in 1/Å²:

| r (Å) | X-rays | neutrons |
| --- | --- | --- |
| 1.20 | −1.18 | −1.17 |
| 1.30 | −1.29 | −1.29 |
| 1.40 | −1.34 | −1.36 |
| 1.50 | 2.55 | 1.39 |
| 1.60 | −0.09 | −0.54 |
| 1.70 | 2.07 | 0.40 |
| 1.80 | 4.36 | 1.64 |
| 1.90 | 0.18 | −0.73 |
| 2.00 | −1.57 | −1.74 |
| 2.10 | −1.92 | −1.98 |
| 2.20 | −2.07 | −2.08 |
| 2.30 | −2.11 | −2.02 |
| 2.40 | −1.25 | −0.61 |
| 2.50 | −0.24 | 0.89 |
| 2.60 | −0.89 | −0.22 |
| 2.70 | −0.91 | −0.23 |
| 2.80 | −0.26 | 0.63 |
| 2.90 | 0.23 | 1.10 |
| 3.00 | 0.69 | 0.93 |
| 3.10 | 1.47 | 0.74 |
| 3.20 | 1.31 | 0.51 |
| 3.30 | 0.90 | 0.35 |
| 3.40 | 0.35 | 0.05 |
| 3.50 | −0.42 | −0.31 |
| 3.60 | −0.74 | −0.36 |
| 3.70 | −0.72 | −0.29 |
| 3.80 | −0.62 | −0.27 |
| 3.90 | −0.33 | −0.12 |
| 4.00 | 0.24 | 0.19 |
| 4.10 | 0.79 | 0.44 |
| 4.20 | 0.83 | 0.41 |
| 4.30 | 0.60 | 0.29 |
| 4.40 | 0.67 | 0.41 |
| 4.50 | 0.52 | 0.37 |
| 4.60 | 0.29 | 0.18 |
| 4.70 | 0.26 | 0.20 |
| 4.80 | 0.08 | 0.15 |
| 4.90 | −0.32 | 0.05 |
| 5.00 | −0.67 | 0.09 |
| 5.10 | −0.61 | 0.16 |
| 5.20 | −0.27 | 0.24 |
| 5.30 | −0.40 | 0.11 |
| 5.40 | −0.77 | −0.14 |
| 5.50 | −0.70 | −0.29 |
| 5.60 | −0.49 | −0.38 |
| 5.70 | −0.23 | −0.46 |
| 5.80 | 0.07 | −0.45 |
| 5.90 | 0.16 | −0.35 |
| 6.00 | 0.26 | −0.19 |
| 6.10 | 0.28 | −0.19 |
| 6.20 | 0.01 | −0.34 |
| 6.30 | −0.36 | −0.48 |
| 6.40 | −0.31 | −0.44 |
| 6.50 | 0.07 | −0.18 |
| 6.60 | 0.22 | 0.03 |
| 6.70 | 0.16 | 0.08 |
| 6.80 | 0.09 | 0.07 |
| 6.90 | −0.16 | 0.00 |
| 7.00 | −0.24 | 0.06 |
| 7.10 | −0.06 | 0.28 |
| 7.20 | 0.18 | 0.51 |
| 7.30 | 0.70 | 0.94 |
| 7.40 | 1.04 | 1.22 |
| 7.50 | 0.40 | 0.74 |
| 7.60 | −0.26 | 0.07 |
| 7.70 | −0.28 | −0.15 |
| 7.80 | −0.11 | −0.07 |
| 7.90 | 0.01 | −0.04 |
| 8.00 | −0.09 | −0.22 |

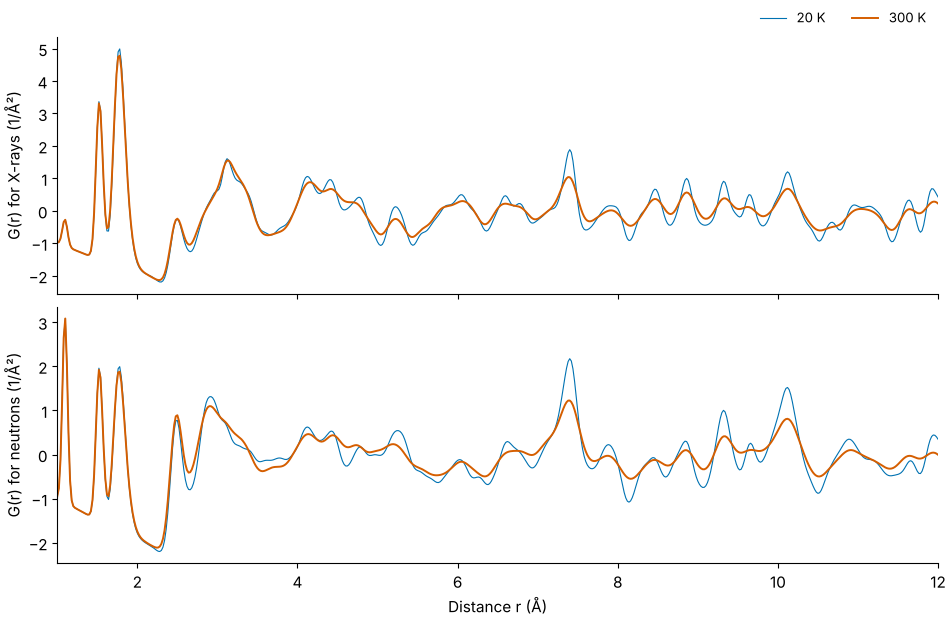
The reduced pair distribution function of S4 at 20 and 300 K, weighted for X-rays and for neutrons. The peaks' widths come from harmonic vibration alone, with no instrument's blur.

#### Kinetic energies and isotopes

An atom's kinetic energy K is half of its share of every mode's energy, and its mean force constant is its mass times its mean square angular frequency. K exceeds the classical 3kT/2 by an amount that, when hot, goes as the force constant over the mass, so among one element's sites the stiffest draws the heavy isotopes most. Modes too soft to count elsewhere are given their classical energy here. For a nominal isotope one unit heavier than the element's mean mass m, whether or not it has one, ln β = (K/kT − 3/2)/(m + 1), to first order in the mass. For the first site below at 300 K that is (69.735/25.852 − 1.5)/(14.01 + 1) = 79.79×10⁻³. Between two phases at equilibrium the difference of their 1000 ln β is the vibrational part of the fractionation, per thousand. In the heaviest elements the nucleus's size matters more.

| Element | Atoms | Nearest neighbour (Å) | K at 20 K (meV) | K at 300 K | K at 600 K | Force constant (N/m) | 1000 ln β at 300 K | At 600 K |
| --- | --- | --- | --- | --- | --- | --- | --- | --- |
| N | 1 | 1.098 | 44.508 | 69.735 | 101.907 | 777 | 79.79 | 31.38 |
| N | 1 | 1.095 | 50.752 | 71.478 | 102.925 | 805 | 84.29 | 32.69 |
| N | 1 | 1.098 | 46.362 | 70.081 | 102.121 | 783 | 80.68 | 31.66 |
| N | 1 | 1.098 | 46.000 | 70.045 | 102.092 | 782 | 80.59 | 31.62 |
| N | 1 | 1.095 | 47.884 | 70.733 | 102.539 | 797 | 82.37 | 32.20 |
| N | 1 | 1.098 | 46.669 | 70.172 | 102.118 | 781 | 80.92 | 31.65 |
| O | 1 | 1.531 | 51.010 | 63.891 | 92.736 | 421 | 57.15 | 17.27 |
| O | 1 | 1.775 | 47.952 | 59.182 | 89.032 | 306 | 46.43 | 13.06 |
| O | 1 | 1.534 | 51.747 | 63.569 | 92.226 | 402 | 56.41 | 16.69 |
| O | 1 | 1.581 | 51.501 | 62.327 | 91.086 | 364 | 53.59 | 15.39 |
| O | 1 | 1.520 | 51.365 | 64.261 | 92.966 | 428 | 57.99 | 17.53 |
| O | 1 | 1.519 | 52.349 | 64.796 | 93.234 | 434 | 59.21 | 17.84 |
| O | 1 | 1.542 | 48.427 | 62.255 | 91.817 | 397 | 53.42 | 16.23 |
| O | 1 | 1.807 | 43.645 | 55.616 | 86.782 | 243 | 38.32 | 10.50 |
| O | 1 | 1.757 | 49.799 | 60.384 | 89.731 | 324 | 49.17 | 13.85 |
| O | 1 | 1.514 | 52.917 | 64.535 | 93.053 | 429 | 58.61 | 17.63 |
| O | 1 | 1.757 | 47.998 | 59.890 | 89.632 | 324 | 48.04 | 13.74 |
| O | 1 | 1.532 | 51.775 | 63.963 | 92.554 | 412 | 57.31 | 17.06 |
| O | 1 | 1.754 | 49.963 | 60.977 | 90.231 | 340 | 50.52 | 14.42 |
| O | 1 | 1.520 | 49.542 | 63.715 | 92.841 | 428 | 56.74 | 17.39 |
| O | 1 | 1.790 | 46.973 | 58.157 | 88.359 | 286 | 44.10 | 12.29 |
| O | 1 | 1.733 | 50.447 | 61.505 | 90.554 | 349 | 51.72 | 14.79 |
| O | 1 | 1.829 | 51.125 | 60.726 | 89.817 | 325 | 49.94 | 13.95 |
| O | 1 | 1.585 | 44.199 | 58.868 | 89.298 | 319 | 45.71 | 13.36 |
| O | 1 | 1.513 | 50.771 | 64.631 | 93.405 | 444 | 58.83 | 18.03 |
| O | 1 | 1.726 | 52.707 | 62.535 | 91.053 | 361 | 54.06 | 15.36 |
| O | 1 | 1.529 | 50.339 | 62.937 | 91.917 | 395 | 54.98 | 16.34 |
| O | 1 | 1.533 | 50.286 | 62.965 | 91.939 | 395 | 55.04 | 16.36 |
| O | 1 | 1.689 | 42.271 | 57.825 | 88.917 | 312 | 43.34 | 12.93 |
| O | 1 | 1.499 | 51.675 | 64.484 | 93.205 | 437 | 58.49 | 17.81 |
| Al | 1 | 1.729 | 45.330 | 57.337 | 87.912 | 464 | 25.66 | 7.16 |
| Al | 1 | 1.714 | 42.592 | 55.768 | 87.029 | 424 | 23.49 | 6.55 |
| Al | 1 | 1.689 | 41.737 | 55.290 | 86.784 | 414 | 22.83 | 6.38 |
| Al | 1 | 1.782 | 42.547 | 55.199 | 86.582 | 401 | 22.70 | 6.24 |
| Al | 1 | 1.702 | 42.688 | 55.564 | 86.892 | 417 | 23.21 | 6.45 |
| Al | 1 | 1.749 | 43.590 | 55.844 | 86.958 | 418 | 23.59 | 6.50 |
| Al | 1 | 1.777 | 42.669 | 55.141 | 86.527 | 398 | 22.62 | 6.20 |
| Al | 1 | 1.733 | 42.212 | 55.164 | 86.604 | 403 | 22.65 | 6.25 |
| Al | 1 | 1.726 | 42.589 | 55.951 | 87.158 | 430 | 23.74 | 6.64 |
| Al | 1 | 1.727 | 45.277 | 57.526 | 88.062 | 471 | 25.92 | 7.26 |
| P | 1 | 1.542 | 42.544 | 57.147 | 88.189 | 558 | 22.22 | 6.43 |
| P | 1 | 1.513 | 63.306 | 73.320 | 98.698 | 1143 | 41.79 | 12.79 |
| P | 1 | 1.520 | 62.335 | 72.305 | 97.932 | 1096 | 40.56 | 12.33 |
| P | 1 | 1.499 | 62.371 | 72.354 | 98.038 | 1105 | 40.62 | 12.39 |

### Limits

As a test, six supercells were drawn from the harmonic phonons' own distribution of displacements, with zero-point motion. This is the rms force that the harmonic constants miss in them, as a share of the whole, at the first of 100, 300 and 600 K where it passes 40%. The test's supercell is smaller than the phonons', and has harmonic constants of its own. A large share need not shift an element's mean frequency much.

| T (K) | All atoms of S4 | N | O | Al | P |
| --- | --- | --- | --- | --- | --- |
| 100 | 68% | 86% | 16% | 18% | 17% |

The motion is harmonic, so the peaks are symmetric. These values have no error bar of their own. In S4 68% of the rms force at 100 K isn't harmonic, so its values at that temperature and above are rough. No separate long-range electric term is added to the phonons, so the splitting of longitudinal from transverse optical modes is missing at Γ and rough near it.

## Optical properties of Al5N3P2O12 in polymorph S4

It is one ordered structure, in space group P1.

#### Set-up

The cell has 44 atoms, and these vectors in Å, which fix the axes x, y and z and all fractional coordinates: a₁ = (7.4063, -0.0045, 0.0125); a₂ = (2.7123, 8.4060, -0.0213); a₃ = (2.6848, 0.5586, 8.9284). The ground state is that of r²SCAN+rVV10 in VASP, at 600 eV on a 3×2×2 mesh, with 224 valence electrons.

```
       N       E                     dE             d eps       ncg     rms          rms(c)
DAV:   1    -0.405091356798E+03   -0.40509E+03   -0.86961E+00  3424   0.178E+01    0.534E+00
DAV:   2    -0.405076479652E+03    0.14877E-01   -0.34216E-01  3664   0.300E+00    0.429E+00
DAV:   3    -0.405083130732E+03   -0.66511E-02   -0.20684E-01  3760   0.180E+00    0.870E-01
DAV:   4    -0.405070287797E+03    0.12843E-01   -0.62616E-02  3696   0.133E+00    0.545E-01
DAV:   5    -0.405070683376E+03   -0.39558E-03   -0.58199E-03  3616   0.357E-01    0.145E-01
DAV:   6    -0.405070579330E+03    0.10405E-03   -0.59200E-04  3824   0.199E-01    0.141E-01
DAV:   7    -0.405070569860E+03    0.94696E-05   -0.27235E-04  3744   0.888E-02    0.419E-02
DAV:   8    -0.405070560352E+03    0.95082E-05   -0.59730E-05  2856   0.753E-02
   1 F= -.40507056E+03 E0= -.40507056E+03  d E =-.909550E-21
```

Its density was then held while many empty bands were found on other meshes. ε₂ is the sum of the squared dipoles of all the vertical transitions at each energy, integrated by tetrahedra, and ε₁ follows from it by the Kramers–Kronig relation. This treats electrons and holes as independent, so it has no excitons, no local fields and no transitions that need a phonon. These are the optical run's main settings.

```
ENCUT = 600
NBANDS = 277
ISMEAR = -5
SIGMA = 0.03
METAGGA = R2SCAN
LUSE_VDW = True
BPARAM = 11.95
CPARAM = 0.0093
ICHARG = 11
LOPTICS = True
OMEGAMAX = 120
NEDOS = 12001
CSHIFT = 1e-06
```

#### Convergence

On the 3×3×2 mesh VASP's real part begins with the static tensor:

```
  frequency dependent      REAL DIELECTRIC FUNCTION (independent particle, no local field effects) density-density
     E(ev)        X           Y           Z          XY          YZ          ZX
    0.000000    2.465328    2.576167    2.478659   -0.014605    0.042702   -0.004595
```

On the 4×4×3 mesh VASP's real part begins with the static tensor:

```
  frequency dependent      REAL DIELECTRIC FUNCTION (independent particle, no local field effects) density-density
     E(ev)        X           Y           Z          XY          YZ          ZX
    0.000000    2.460692    2.573440    2.476522   -0.016036    0.043722   -0.003722
```

| Mesh | Distinct points | Bands | Complete to (eV) | Least direct gap (eV) | ε₁(0) along x | Along y | Along z | Mean |
| --- | --- | --- | --- | --- | --- | --- | --- | --- |
| 3×3×2 | 10 | 288 | 25.22 | 4.143 | 2.465 | 2.576 | 2.479 | 2.507 |
| 4×4×3 | 26 | 288 | 25.18 | 4.138 | 2.461 | 2.573 | 2.477 | 2.504 |

A run is complete up to its top band's lowest level, measured from the valence top. VASP rounds the number of bands up to suit its processors, so two meshes can have unlike numbers. The finer mesh is the one used from here on. As a check, the static limit was also summed directly from the dipoles at the mesh's points, as ε = 1 + (8π e²/V) Σ w r²/ΔE, where r² is the squared dipole as a mean over x, y and z, with e² = 14.400 eV Å, V = 555.80 Å³ and w each point's weight with its spins. That gives 2.501, against 2.504 from VASP. Up to 23 eV, where both runs are complete, this sum is 2.416 on the coarser mesh and 2.415 on the finer. The table shows how this sum and the oscillator strengths build up with the transitions' energy.

| Up to (eV) | ε₁(0) so far | Electrons' worth of strength |
| --- | --- | --- |
| 5 | 1.018 | 0.15 |
| 6 | 1.050 | 0.57 |
| 7 | 1.096 | 1.35 |
| 8 | 1.156 | 2.71 |
| 9 | 1.242 | 5.24 |
| 10 | 1.358 | 9.50 |
| 11 | 1.530 | 17.11 |
| 12 | 1.659 | 23.97 |
| 14 | 1.896 | 40.00 |
| 16 | 2.078 | 56.46 |
| 18 | 2.227 | 73.81 |
| 20 | 2.330 | 88.69 |
| 22 | 2.393 | 99.78 |
| 24 | 2.434 | 108.56 |
| 26 | 2.464 | 115.98 |
| 28 | 2.483 | 121.55 |
| 30 | 2.492 | 124.63 |
| all | 2.501 | 128.61 |

A complete set of bands would give about the cell's 224 electrons, so 95 are missing, all in transitions above 25.18 eV. One electron's strength at the energy ΔE adds (4π e² ħ²/mV)/ΔE² = 2.48 eV²/ΔE² to the static permittivity. So the permittivity here is too low, by at most 95 × 2.48/25.18² = 0.37, and by less as far as those transitions lie higher.

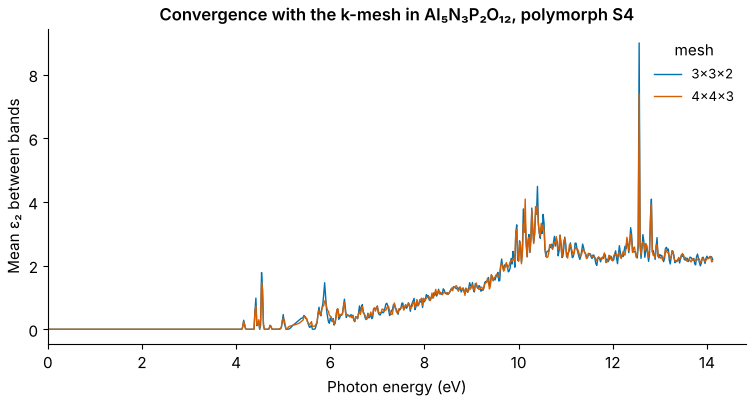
The mean ε₂ of transitions between bands on each k-mesh, as calculated, with no shift and no further smoothing.

#### The gap

The band edges were sought on the finer mesh and in a further run at the held density, at Γ and at the band edges' own points. These are VASP's levels in eV round the gap, where the edges and the least direct gap lie.

```
 k-point     2 :       0.5000    0.3333    0.0000
  band No.  band energies     occupation
    111       1.6285      2.00000
    112       2.9371      2.00000
    113       7.0790      0.00000
    114       7.3331      0.00000
 k-point     3 :       0.5000    0.0000    0.3333
  band No.  band energies     occupation
    111       1.6248      2.00000
    112       2.9283      2.00000
    113       7.0708      0.00000
    114       7.3287      0.00000
 k-point     1 :       0.5000    0.0000    0.0000
  band No.  band energies     occupation
    111       1.6339      2.00000
    112       2.9340      2.00000
    113       7.0714      0.00000
    114       7.3328      0.00000
```

So r²SCAN+rVV10 has the valence top at (0.5, 0.333, 0) and the conduction bottom at (0.5, 0, 0.333), and its gap is 7.0708 − 2.9371 = 4.134 eV. The least direct gap is 4.137 eV, at (0.5, 0, 0).

A semilocal functional tends to make gaps too narrow, so the levels were calculated again in the hybrid HSE06. A gap needs fewer k-points than a spectrum does. It was run at 500 eV on a 2×2×2 mesh, with the band edges' own points added at no weight where the mesh lacks them. r²SCAN was run first with the same settings and no rVV10, to give the starting orbitals and a gap to compare with.

```
 k-point     4 :       0.5000    0.5000    0.0000
  band No.  band energies     occupation
    111       1.6463      2.00000
    112       2.9549      2.00000
    113       7.1090      0.00000
    114       7.3507      0.00000
 k-point     6 :       0.5000    0.0000    0.5000
  band No.  band energies     occupation
    111       1.6414      2.00000
    112       2.9431      2.00000
    113       7.0976      0.00000
    114       7.3492      0.00000
 k-point     2 :       0.5000    0.0000    0.0000
  band No.  band energies     occupation
    111       1.6533      2.00000
    112       2.9508      2.00000
    113       7.0986      0.00000
    114       7.3543      0.00000
```

Its gap is 7.0976 − 2.9549 = 4.143 eV, and its least direct gap among these few points 4.148 eV. The hybrid then took these settings and cycles.

```
ENCUT = 500
NBANDS = 128
GGA = PE
LHFCALC = True
HFSCREEN = 0.20787
PRECFOCK = Fast
```

```
       N       E                     dE             d eps       ncg     rms          rms(c)
DAV:   1    -0.403011221361E+03   -0.40301E+03   -0.36781E+00  2696   0.791E+00    0.124E+01
DAV:   2    -0.403051987888E+03   -0.40767E-01   -0.37452E-01  4000   0.266E+00    0.173E+01
DAV:   3    -0.403047594208E+03    0.43937E-02   -0.25567E-02  3816   0.776E-01    0.136E+01
DAV:   4    -0.403046102224E+03    0.14920E-02   -0.55477E-03  3752   0.343E-01    0.103E+01
DAV:   5    -0.403045180779E+03    0.92145E-03   -0.56076E-04  1672   0.131E-01    0.771E+00
DAV:   6    -0.403044615115E+03    0.56566E-03   -0.44986E-04  1536   0.121E-01    0.577E+00
DAV:   7    -0.403044312605E+03    0.30251E-03   -0.35006E-04  1568   0.124E-01
   1 F= -.40304431E+03 E0= -.40304431E+03  d E =-.144233E-15
```

These are its levels at every point that was run.

```
 k-point     1 :       0.0000    0.0000    0.0000
  band No.  band energies     occupation
    111       0.8000      2.00000
    112       2.2770      2.00000
    113       7.7659      0.00000
    114       8.0194      0.00000
 k-point     2 :       0.5000    0.0000    0.0000
  band No.  band energies     occupation
    111       0.7916      2.00000
    112       2.3307      2.00000
    113       7.7893      0.00000
    114       8.0486      0.00000
 k-point     3 :       0.0000    0.5000    0.0000
  band No.  band energies     occupation
    111       0.7992      2.00000
    112       2.2971      2.00000
    113       7.7799      0.00000
    114       8.0426      0.00000
 k-point     4 :       0.5000    0.5000    0.0000
  band No.  band energies     occupation
    111       0.7835      2.00000
    112       2.3355      2.00000
    113       7.7996      0.00000
    114       8.0417      0.00000
 k-point     5 :       0.0000    0.0000    0.5000
  band No.  band energies     occupation
    111       0.7843      2.00000
    112       2.2999      2.00000
    113       7.8202      0.00000
    114       8.0192      0.00000
 k-point     6 :       0.5000    0.0000    0.5000
  band No.  band energies     occupation
    111       0.7792      2.00000
    112       2.3231      2.00000
    113       7.7924      0.00000
    114       8.0371      0.00000
 k-point     7 :       0.0000    0.5000    0.5000
  band No.  band energies     occupation
    111       0.8019      2.00000
    112       2.3086      2.00000
    113       7.8129      0.00000
    114       8.0577      0.00000
 k-point     8 :       0.5000    0.5000    0.5000
  band No.  band energies     occupation
    111       0.7692      2.00000
    112       2.3276      2.00000
    113       7.8037      0.00000
    114       8.0498      0.00000
 k-point     9 :       0.5000    0.3333    0.0000
  band No.  band energies     occupation
    111       0.7855      2.00000
    112       2.3343      2.00000
    113       7.7971      0.00000
    114       8.0484      0.00000
 k-point    10 :       0.5000    0.0000    0.3333
  band No.  band energies     occupation
    111       0.7823      2.00000
    112       2.3250      2.00000
    113       7.7917      0.00000
    114       8.0405      0.00000
```

The valence top lies at (0.5, 0.5, 0) and the conduction bottom at Γ, so the gap is 7.7659 − 2.3355 = 5.430 eV. Among these points the least direct gap is 5.459 eV, at (0.5, 0, 0). At the same settings the hybrid thus changes the gap by +1.288 eV. Those settings, with no rVV10, a lower cutoff and fewer points, take the gap from r²SCAN+rVV10's 4.134 to 4.143 eV, which no error bar here covers. Against the gap of the spectrum's own bands, HSE06's lies 5.4304 − 4.1337 = 1.2967 eV higher. Moving all their empty levels up by that puts their least direct gap at 4.137 + 1.297 = 5.43 eV.

For an error bar both were run again on a 2×1×1 mesh. First r²SCAN, then HSE06:

```
 k-point     3 :       0.5000    0.3333    0.0000
  band No.  band energies     occupation
    111       1.6582      2.00000
    112       2.9415      2.00000
    113       7.1042      0.00000
    114       7.3505      0.00000
 k-point     4 :       0.5000    0.0000    0.3333
  band No.  band energies     occupation
    111       1.6546      2.00000
    112       2.9327      2.00000
    113       7.0959      0.00000
    114       7.3475      0.00000
```

```
 k-point     3 :       0.5000    0.3333    0.0000
  band No.  band energies     occupation
    111       0.7930      2.00000
    112       2.3222      2.00000
    113       7.7942      0.00000
    114       8.0438      0.00000
 k-point     1 :       0.0000    0.0000    0.0000
  band No.  band energies     occupation
    111       0.8059      2.00000
    112       2.2601      2.00000
    113       7.7687      0.00000
    114       8.0196      0.00000
```

Here the gaps are 7.0959 − 2.9415 = 4.154 eV and 7.7687 − 2.3222 = 5.447 eV, so the hybrid's change is +1.292 eV. HSE06's gaps on the two meshes differ by |5.4304 − 5.4465| = 0.0161 eV.

Spin–orbit coupling was left out, since no p, d or f shell of arsenic or a heavier element makes up 5% of either band edge.

#### Which transitions are allowed

A transition's oscillator strength along an axis is f = ΔE |r|² / (ħ²/2m), with r the dipole between its two states, read from VASP's file WAVEDER. It is added up over degenerate levels, for one spin. ħ²/2m is 3.810 eV Å². Here and below, physical constants are CODATA's. V1 is the highest filled band and C1 the lowest empty one. Here a transition counts as allowed if f reaches 0.05 along some axis, as forbidden if it stays under 0.001, and as weak in between. These are the lowest at the points of the further run, among those from at most the 11 highest filled bands to at most the 7 lowest empty ones, with r²SCAN+rVV10's own energies.

At (0.5, 0, 0):

| ΔE (eV) | From | To | r² along x, y, z (Å²) | f along x | f along y | f along z | Kind |
| --- | --- | --- | --- | --- | --- | --- | --- |
| 4.137 | V1 (O p 57%, P p 16% and P s 14%) | C1 (N p 88%) | 0.0031, 0.0069, 0.0009 | 0.0034 | 0.0075 | 0.0010 | weak |
| 4.399 | V1 (O p 57%, P p 16% and P s 14%) | C2 (N p 88%) | 0.0025, 0.0270, 0.0065 | 0.0028 | 0.0312 | 0.0075 | weak |
| 4.460 | V1 (O p 57%, P p 16% and P s 14%) | C3 (N p 89%) | 0.0009, 0.0020, 0.0063 | 0.0010 | 0.0024 | 0.0073 | weak |
| 4.514 | V1 (O p 57%, P p 16% and P s 14%) | C4 (N p 86%) | 0.0409, 0.0069, 0.0579 | 0.0485 | 0.0082 | 0.0685 | allowed |
| 4.699 | V1 (O p 57%, P p 16% and P s 14%) | C5 (N p 90%) | 0.0005, 0.0002, 0.0016 | 0.0006 | 0.0003 | 0.0019 | weak |
| 4.979 | V1 (O p 57%, P p 16% and P s 14%) | C6 (N p 87%) | 0.0022, 0.0153, 0.0286 | 0.0029 | 0.0200 | 0.0374 | weak |
| 5.422 | V1 (O p 57%, P p 16% and P s 14%) | C7 (O s 29%, O p 23%, Al s 20% and N p 16%) | 0.0352, 0.1231, 0.0073 | 0.0501 | 0.1752 | 0.0104 | allowed |
| 5.438 | V2 (O p 97%) | C1 (N p 88%) | 0.0005, 0.0000, 0.0000 | 0.0006 | 0.0000 | 0.0000 | forbidden |
| 5.565 | V3 (O p 97%) | C1 (N p 88%) | 0.0016, 0.0016, 0.0001 | 0.0023 | 0.0023 | 0.0002 | weak |
| 5.699 | V2 (O p 97%) | C2 (N p 88%) | 0.0001, 0.0004, 0.0004 | 0.0001 | 0.0006 | 0.0006 | forbidden |
| 5.760 | V2 (O p 97%) | C3 (N p 89%) | 0.0189, 0.0051, 0.0025 | 0.0286 | 0.0076 | 0.0037 | weak |
| 5.760 | V4 (O p 98%) | C1 (N p 88%) | 0.0003, 0.0005, 0.0008 | 0.0004 | 0.0008 | 0.0012 | weak |

At (0.5, 0.333, 0):

| ΔE (eV) | From | To | r² along x, y, z (Å²) | f along x | f along y | f along z | Kind |
| --- | --- | --- | --- | --- | --- | --- | --- |
| 4.142 | V1 (O p 57%, P p 17% and P s 14%) | C1 (N p 88%) | 0.0012, 0.0165, 0.0003 | 0.0013 | 0.0179 | 0.0003 | weak |
| 4.396 | V1 (O p 57%, P p 17% and P s 14%) | C2 (N p 89%) | 0.0105, 0.0125, 0.0268 | 0.0121 | 0.0145 | 0.0309 | weak |
| 4.447 | V1 (O p 57%, P p 17% and P s 14%) | C3 (N p 89%) | 0.0018, 0.0069, 0.0104 | 0.0022 | 0.0081 | 0.0121 | weak |
| 4.541 | V1 (O p 57%, P p 17% and P s 14%) | C4 (N p 87%) | 0.0329, 0.0107, 0.0326 | 0.0392 | 0.0128 | 0.0388 | weak |
| 4.700 | V1 (O p 57%, P p 17% and P s 14%) | C5 (N p 90%) | 0.0048, 0.0009, 0.0001 | 0.0060 | 0.0011 | 0.0002 | weak |
| 4.962 | V1 (O p 57%, P p 17% and P s 14%) | C6 (N p 86%) | 0.0027, 0.0223, 0.0307 | 0.0034 | 0.0291 | 0.0400 | weak |
| 5.450 | V2 (O p 97%) | C1 (N p 88%) | 0.0009, 0.0000, 0.0004 | 0.0012 | 0.0001 | 0.0005 | weak |
| 5.523 | V1 (O p 57%, P p 17% and P s 14%) | C7 (O s 29%, Al s 24%, O p 22% and N p 15%) | 0.0188, 0.1078, 0.0227 | 0.0273 | 0.1562 | 0.0329 | allowed |
| 5.590 | V3 (O p 97%) | C1 (N p 88%) | 0.0046, 0.0014, 0.0001 | 0.0068 | 0.0020 | 0.0001 | weak |
| 5.705 | V2 (O p 97%) | C2 (N p 89%) | 0.0006, 0.0001, 0.0005 | 0.0008 | 0.0001 | 0.0007 | forbidden |
| 5.713 | V4 (O p 98%) | C1 (N p 88%) | 0.0006, 0.0013, 0.0015 | 0.0008 | 0.0019 | 0.0022 | weak |
| 5.755 | V2 (O p 97%) | C3 (N p 89%) | 0.0120, 0.0049, 0.0024 | 0.0181 | 0.0073 | 0.0036 | weak |

At (0.5, 0, 0.333):

| ΔE (eV) | From | To | r² along x, y, z (Å²) | f along x | f along y | f along z | Kind |
| --- | --- | --- | --- | --- | --- | --- | --- |
| 4.143 | V1 (O p 57%, P p 17% and P s 15%) | C1 (N p 88%) | 0.0036, 0.0049, 0.0048 | 0.0039 | 0.0054 | 0.0052 | weak |
| 4.400 | V1 (O p 57%, P p 17% and P s 15%) | C2 (N p 88%) | 0.0040, 0.0300, 0.0122 | 0.0046 | 0.0346 | 0.0141 | weak |
| 4.480 | V1 (O p 57%, P p 17% and P s 15%) | C3 (N p 90%) | 0.0001, 0.0011, 0.0034 | 0.0001 | 0.0013 | 0.0040 | weak |
| 4.527 | V1 (O p 57%, P p 17% and P s 15%) | C4 (N p 86%) | 0.0309, 0.0070, 0.0473 | 0.0367 | 0.0083 | 0.0562 | allowed |
| 4.705 | V1 (O p 57%, P p 17% and P s 15%) | C5 (N p 90%) | 0.0008, 0.0000, 0.0041 | 0.0010 | 0.0001 | 0.0051 | weak |
| 4.992 | V1 (O p 57%, P p 17% and P s 15%) | C6 (N p 88%) | 0.0013, 0.0145, 0.0147 | 0.0018 | 0.0190 | 0.0192 | weak |
| 5.446 | V2 (O p 97%) | C1 (N p 88%) | 0.0009, 0.0000, 0.0008 | 0.0012 | 0.0000 | 0.0012 | weak |
| 5.525 | V1 (O p 57%, P p 17% and P s 15%) | C7 (O s 28%, O p 25%, Al s 17% and N p 14%) | 0.0756, 0.1038, 0.0349 | 0.1096 | 0.1506 | 0.0506 | allowed |
| 5.591 | V3 (O p 97%) | C1 (N p 88%) | 0.0017, 0.0005, 0.0024 | 0.0025 | 0.0008 | 0.0035 | weak |
| 5.704 | V2 (O p 97%) | C2 (N p 88%) | 0.0004, 0.0002, 0.0002 | 0.0006 | 0.0003 | 0.0003 | forbidden |
| 5.756 | V4 (O p 98%) | C1 (N p 88%) | 0.0008, 0.0016, 0.0028 | 0.0012 | 0.0024 | 0.0042 | weak |
| 5.783 | V2 (O p 97%) | C3 (N p 90%) | 0.0113, 0.0049, 0.0009 | 0.0171 | 0.0075 | 0.0014 | weak |

At Γ:

| ΔE (eV) | From | To | r² along x, y, z (Å²) | f along x | f along y | f along z | Kind |
| --- | --- | --- | --- | --- | --- | --- | --- |
| 4.206 | V1 (O p 55%, P p 16% and P s 15%) | C1 (N p 86%) | 0.0002, 0.0085, 0.0023 | 0.0002 | 0.0094 | 0.0026 | weak |
| 4.444 | V1 (O p 55%, P p 16% and P s 15%) | C2 (N p 88%) | 0.0010, 0.0226, 0.0164 | 0.0011 | 0.0263 | 0.0192 | weak |
| 4.486 | V1 (O p 55%, P p 16% and P s 15%) | C3 (N p 88%) | 0.0167, 0.0000, 0.0002 | 0.0197 | 0.0000 | 0.0003 | weak |
| 4.577 | V1 (O p 55%, P p 16% and P s 15%) | C4 (N p 86%) | 0.0180, 0.0087, 0.0694 | 0.0217 | 0.0104 | 0.0834 | allowed |
| 4.736 | V1 (O p 55%, P p 16% and P s 15%) | C5 (N p 88%) | 0.0000, 0.0041, 0.0021 | 0.0000 | 0.0050 | 0.0027 | weak |
| 4.889 | V1 (O p 55%, P p 16% and P s 15%) | C6 (O s 37%, Al s 25% and N p 19%) | 0.0002, 0.0447, 0.0143 | 0.0003 | 0.0574 | 0.0184 | allowed |
| 5.093 | V1 (O p 55%, P p 16% and P s 15%) | C7 (N p 90%) | 0.0002, 0.0025, 0.0115 | 0.0003 | 0.0034 | 0.0154 | weak |
| 5.443 | V2 (O p 97%) | C1 (N p 86%) | 0.0100, 0.0001, 0.0000 | 0.0142 | 0.0001 | 0.0000 | weak |
| 5.590 | V3 (O p 97%) | C1 (N p 86%) | 0.0023, 0.0002, 0.0068 | 0.0034 | 0.0003 | 0.0100 | weak |
| 5.681 | V2 (O p 97%) | C2 (N p 88%) | 0.0024, 0.0002, 0.0006 | 0.0036 | 0.0002 | 0.0009 | weak |
| 5.723 | V2 (O p 97%) | C3 (N p 88%) | 0.0175, 0.0059, 0.0011 | 0.0263 | 0.0089 | 0.0016 | weak |
| 5.777 | V4 (O p 98%) | C1 (N p 86%) | 0.0040, 0.0013, 0.0009 | 0.0060 | 0.0020 | 0.0014 | weak |

The lowest transition, at (0.5, 0, 0), goes from O p 57%, P p 16% and P s 14% to N p 88%. It is weak, with f = 0.007 along y. The lowest allowed one at the points listed lies 0.377 eV higher, at (0.5, 0, 0).

#### The spectrum

These are rows of VASP's imaginary part, every 0.1 eV and then every 0.5, on the 4×4×3 mesh, from just under the gap, before any shift.

```
  frequency dependent IMAGINARY DIELECTRIC FUNCTION (independent particle, no local field effects) density-density
     E(ev)      X         Y         Z        XY        YZ        ZX
    3.900000    0.000000    0.000000    0.000000    0.000000    0.000000    0.000000
    4.000000    0.000000    0.000000    0.000000    0.000000    0.000000    0.000000
    4.100000    0.000000    0.000000    0.000000    0.000000    0.000000    0.000000
    4.200000    0.001160    0.015166    0.002835    0.002797    0.003946    0.001468
    4.300000    0.000000    0.000000    0.000000    0.000000    0.000000    0.000000
    4.400000    0.344369    0.973357    0.842823    0.530117   -0.829487   -0.526163
    4.500000    0.000000    0.000000    0.000000    0.000000    0.000000    0.000000
    4.600000    0.000000    0.000000    0.000000    0.000000    0.000000    0.000000
    4.700000    0.004033    0.001089    0.003516   -0.000694   -0.000431    0.000748
    4.800000    0.000000    0.000000    0.000000    0.000000    0.000000    0.000000
    4.900000    0.000040    0.000614    0.000342    0.000047    0.000133    0.000054
    5.000000    0.070557    0.486640    0.433094   -0.074889   -0.358234    0.105488
    5.100000    0.019293    0.055628    0.102511   -0.013333    0.036521    0.002589
    5.200000    0.040859    0.120232    0.208801   -0.027855    0.069191    0.029378
    5.300000    0.065747    0.203004    0.236055   -0.057624    0.078640    0.047613
    5.400000    0.118411    0.383389    0.291594   -0.122611    0.100478    0.076966
    5.500000    0.185005    0.428060    0.323432   -0.149787    0.067687    0.147946
    5.600000    0.321915    0.220113    0.326741    0.009799   -0.006036   -0.154452
    5.700000    0.137450    0.335815    0.086100   -0.148205   -0.022769    0.030871
    5.800000    0.166405    0.936883    0.133654   -0.332415   -0.066770    0.075643
    5.900000    0.604191    1.630194    0.383588   -0.445370   -0.264339   -0.042967
    6.000000    0.660679    0.310781    0.224203   -0.175165   -0.039901    0.155059
    6.100000    0.182241    0.223880    0.164517    0.022199   -0.058447    0.025798
    6.200000    0.536063    0.600291    0.456752   -0.178110    0.025651    0.003104
    6.300000    1.330162    0.902082    0.392796   -0.402554   -0.193528    0.316685
    6.400000    0.421063    0.648966    0.374152    0.056860    0.007974    0.029251
    6.500000    0.290423    0.280131    0.264840   -0.039819    0.004216    0.024258
    6.600000    0.552623    0.539921    0.369646    0.114013    0.009272    0.080189
    6.700000    0.693989    0.468009    0.267774    0.259161    0.030139    0.046859
    6.800000    0.446910    0.598604    0.482547    0.109430   -0.061406    0.031561
    6.900000    0.567149    0.309266    0.356078    0.065296   -0.028621    0.108849
    7.000000    1.052476    0.528065    0.557087    0.274086    0.044750    0.173274
    7.100000    0.821733    0.564892    0.535162    0.113506   -0.006211    0.113925
    7.200000    0.938746    0.489915    0.547411    0.186014    0.025229    0.109139
    7.300000    0.487887    0.476948    0.378755    0.032988   -0.026405    0.003312
    7.400000    0.562568    0.591917    0.568952    0.099134   -0.044872    0.011013
    7.500000    0.660646    0.675822    0.763927   -0.004126    0.029477    0.104704
    7.600000    0.766376    0.840131    0.790048    0.047703    0.145299   -0.036983
    7.700000    0.530382    0.593978    0.679393    0.049669    0.046867    0.082200
    7.800000    0.629960    0.708313    0.651465    0.148731   -0.000868    0.111672
    7.900000    0.820100    1.126871    0.827992    0.043787   -0.044669    0.131634
    8.000000    0.832624    0.972307    0.765308    0.074884    0.071307    0.084760
    8.100000    0.823526    1.385468    1.032219    0.184173    0.112059    0.132510
    8.200000    0.795696    1.063763    1.245691   -0.110466    0.138839    0.078510
    8.300000    1.096857    1.354627    1.197633    0.042512    0.202018    0.168743
    8.400000    0.946603    1.194585    1.336452    0.043041    0.171837    0.145013
    8.500000    0.975315    1.065446    1.258032    0.047755    0.171458    0.151622
    8.600000    1.054278    1.118259    1.339057    0.047807    0.210417    0.111954
    8.700000    1.264374    1.285043    1.342510   -0.063933    0.165340    0.008026
    8.800000    1.277078    1.044148    1.314660   -0.092023    0.141850    0.019384
    8.900000    1.230105    1.217872    1.414205   -0.056097    0.165684   -0.005229
    9.000000    1.307008    1.282473    1.465309   -0.098235    0.294391   -0.181784
    9.100000    1.363511    1.476724    1.586725   -0.195682    0.320662   -0.079632
    9.200000    1.291089    1.256053    1.398331   -0.137255    0.060346   -0.077792
    9.300000    1.270629    1.510230    1.618358   -0.145247    0.191729   -0.152562
    9.400000    1.146018    1.329026    1.443198   -0.083343    0.090768   -0.054963
    9.500000    1.409108    1.762197    1.761322   -0.164421    0.120328   -0.044731
    9.600000    1.447212    2.097021    1.808580   -0.195075    0.390756    0.086882
    9.700000    1.466268    2.081228    1.998886   -0.089995    0.366020    0.030846
    9.800000    1.649672    2.173100    2.206237   -0.056499    0.351116   -0.029117
    9.900000    1.822871    2.618233    2.218035   -0.041097    0.555049   -0.011813
   10.000000    1.757221    2.439735    2.094289   -0.024933    0.432208   -0.053330
   10.100000    2.003259    5.633973    2.612880   -0.167181    0.991841    0.193294
   10.200000    2.186186    3.485797    2.618835   -0.114536    0.552681    0.028223
   10.300000    2.272108    4.332212    2.515365   -0.250651    0.766889   -0.079363
   10.400000    2.393770    7.423762    2.570885   -1.159012    0.843067   -0.154001
   10.500000    2.331840    4.199556    2.535155   -0.619463    0.902099   -0.169347
   10.600000    2.012193    2.598583    2.117203   -0.037665    0.162706   -0.088731
   10.700000    2.310515    3.045859    2.428850   -0.277805    0.508791   -0.116524
   10.800000    2.393668    3.585259    2.928724   -0.436270    1.004545   -0.242249
   10.900000    2.207802    2.830192    2.623255   -0.272858    0.612500   -0.049246
   11.000000    2.409618    2.605783    2.721187   -0.176331    0.301451   -0.162741
   11.100000    2.515562    2.787395    2.709131   -0.113445    0.573547   -0.131412
   11.200000    2.557094    2.498116    2.677957   -0.201899    0.298098   -0.179919
   11.300000    2.070704    2.334997    2.267038    0.003799    0.253154   -0.043498
   11.400000    2.223515    2.649799    2.447359   -0.120318    0.242538   -0.048210
   11.500000    2.248128    2.377801    2.404518   -0.048423    0.220765   -0.018950
   11.600000    2.224992    2.360477    2.213680   -0.039396    0.316849   -0.042313
   11.700000    2.344011    2.199734    2.328594    0.070069    0.233922   -0.118622
   11.800000    2.500857    2.069530    2.247382    0.042646    0.160253   -0.179011
   11.900000    2.330791    2.105075    2.155886   -0.000192    0.161328   -0.090584
   12.000000    2.246090    2.095006    2.033655    0.025183    0.033142   -0.095321
   12.100000    2.350670    2.278112    2.077918   -0.070678   -0.040611   -0.071016
   12.200000    2.372337    2.367943    2.222763   -0.078515   -0.114126   -0.096231
   12.300000    3.527089    2.505016    2.803982   -0.104242   -0.235345   -0.155012
   12.400000    3.333424    2.513103    2.729747    0.027956   -0.468628   -0.136313
   12.500000    2.196470    2.302803    2.181664   -0.026098   -0.154695   -0.109419
   12.600000    2.255704    2.236223    2.377389   -0.123841   -0.101077   -0.207511
   12.700000    2.612022    2.564613    3.133498   -0.064403   -0.460031   -0.269616
   12.800000    2.329077    2.218080    5.281872    0.154294   -0.034461    0.037383
   12.900000    2.081161    2.057725    2.143920    0.030013    0.048726   -0.062094
   13.000000    2.553251    2.088855    2.197643   -0.025498    0.006299    0.060408
   13.100000    2.267084    2.253439    2.439697    0.005683    0.006741   -0.019478
   13.200000    2.469476    2.156318    2.192805   -0.059751    0.061461   -0.167246
   13.300000    2.407133    2.079801    2.210579   -0.047125    0.069491   -0.016002
   13.400000    2.254662    2.191279    2.334292   -0.067413   -0.047946    0.080189
   13.500000    2.450628    2.089602    2.328260   -0.040322   -0.061825   -0.052025
   13.600000    2.158214    2.170070    2.145893    0.028072   -0.062532   -0.017562
   13.700000    2.269627    2.196048    2.206294    0.102199    0.000913   -0.092336
   13.800000    2.153928    2.142848    2.142975   -0.001568    0.001684   -0.039025
   13.900000    2.369239    2.100340    2.191194    0.046977    0.061035   -0.048632
   14.000000    2.345376    2.246291    2.070854    0.009905   -0.006944   -0.067774
   14.100000    1.998607    2.214575    1.979109   -0.028831   -0.093236    0.016465
   14.500000    2.174480    1.971923    1.975101    0.025281   -0.104921    0.060984
   15.000000    2.428364    2.199798    2.315825    0.116218   -0.122656   -0.103849
   15.500000    2.196364    2.127936    1.965683    0.243893   -0.138904   -0.111444
   16.000000    2.202965    2.203794    2.153870    0.025062   -0.054356   -0.111809
   16.500000    2.160209    1.975614    2.039144   -0.014316   -0.105377   -0.017754
   17.000000    1.959626    2.102483    2.177121   -0.031273   -0.075130    0.091603
   17.500000    1.739613    1.715989    1.880198   -0.062512    0.039736    0.079765
   18.000000    1.820593    1.728202    1.814683    0.050162    0.057767    0.102057
   18.500000    1.636550    1.624568    1.677475   -0.040568    0.010723    0.037758
   19.000000    1.481732    1.517488    1.493586    0.060247   -0.005908    0.030937
   19.500000    1.354719    1.239143    1.444700    0.030446   -0.008788   -0.002906
   20.000000    1.187148    1.289272    1.357229    0.051328    0.025032    0.035643
   20.500000    1.125166    1.156323    1.151416    0.035241   -0.000204    0.070404
   21.000000    0.972508    0.969657    1.001754    0.038055   -0.004426    0.011796
   21.500000    0.890428    0.908919    0.901592    0.001828    0.022067    0.065049
   22.000000    0.775629    0.862154    0.798870    0.024408    0.048509    0.012311
   22.500000    0.766870    0.764015    0.803874    0.044941   -0.017842    0.004729
   23.000000    0.716669    0.782640    0.747528   -0.034594    0.012885   -0.001713
   23.500000    0.691092    0.723516    0.654807   -0.028568   -0.010114   -0.006826
```

Every transition under 30 eV was moved up by the 1.297 eV that brings the gap to HSE06's, with its dipole kept, and ε₁ was found again. That takes the mean static permittivity from 2.50 to 2.36, with principal values from 2.32 to 2.44.

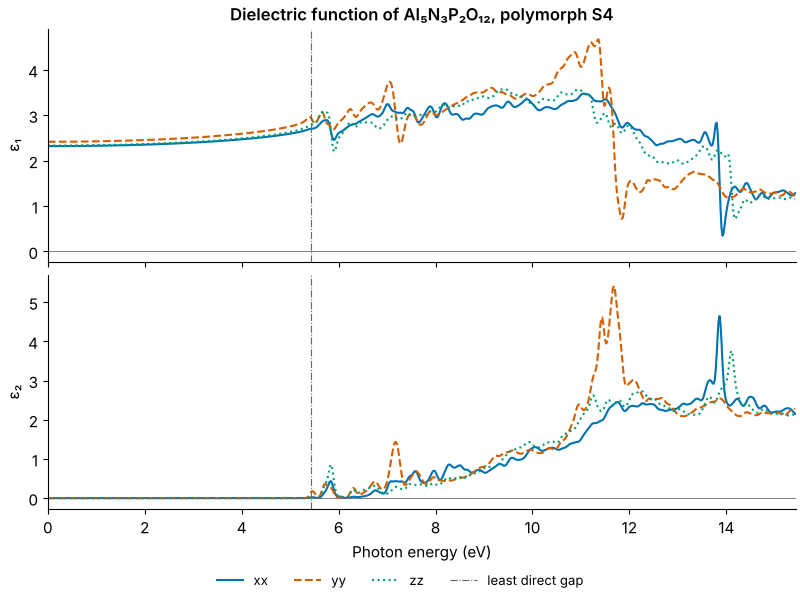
The real (top) and imaginary (bottom) diagonal parts of the dielectric tensor from independent transitions in r²SCAN+rVV10, moved up by 1.30 eV to HSE06's gap, smoothed by 0.05 eV.

The table gives the tensor that results, in the axes above, each value as a mean over 0.02 eV. The complex index is n + ik = √ε, the absorption coefficient is α = 4πk/λ, and the reflectance face on is |(√ε − 1)/(√ε + 1)|². In the table n, k and α are those of the mean of the tensor's diagonal, and R is the mean over its three principal polarisations.

| Energy (eV) | ε₁ xx | ε₁ yy | ε₁ zz | ε₁ xy | ε₁ xz | ε₁ yz | ε₂ xx | ε₂ yy | ε₂ zz | ε₂ xy | ε₂ xz | ε₂ yz | n | k | α (1/µm) | R (%) |
| --- | --- | --- | --- | --- | --- | --- | --- | --- | --- | --- | --- | --- | --- | --- | --- | --- |
| 0.0 | 2.32 | 2.42 | 2.33 | -0.01 | 0.00 | 0.04 | 0.00 | 0.00 | 0.00 | 0.00 | 0.00 | 0.00 | 1.535 | 0.000 | 0.00 | 4.5 |
| 0.5 | 2.32 | 2.42 | 2.34 | -0.01 | 0.00 | 0.04 | 0.00 | 0.00 | 0.00 | 0.00 | 0.00 | 0.00 | 1.536 | 0.000 | 0.00 | 4.5 |
| 1.0 | 2.33 | 2.43 | 2.34 | -0.01 | 0.00 | 0.04 | 0.00 | 0.00 | 0.00 | 0.00 | 0.00 | 0.00 | 1.538 | 0.000 | 0.00 | 4.5 |
| 1.5 | 2.34 | 2.44 | 2.35 | -0.01 | 0.00 | 0.04 | 0.00 | 0.00 | 0.00 | 0.00 | 0.00 | 0.00 | 1.542 | 0.000 | 0.00 | 4.5 |
| 2.0 | 2.35 | 2.46 | 2.37 | -0.01 | 0.00 | 0.04 | 0.00 | 0.00 | 0.00 | 0.00 | 0.00 | 0.00 | 1.547 | 0.000 | 0.00 | 4.6 |
| 2.5 | 2.37 | 2.48 | 2.39 | -0.01 | 0.00 | 0.04 | 0.00 | 0.00 | 0.00 | 0.00 | 0.00 | 0.00 | 1.553 | 0.000 | 0.00 | 4.7 |
| 3.0 | 2.40 | 2.51 | 2.41 | -0.01 | 0.00 | 0.04 | 0.00 | 0.00 | 0.00 | 0.00 | 0.00 | 0.00 | 1.562 | 0.000 | 0.00 | 4.8 |
| 3.5 | 2.43 | 2.55 | 2.45 | -0.02 | 0.00 | 0.04 | 0.00 | 0.00 | 0.00 | 0.00 | 0.00 | 0.00 | 1.573 | 0.000 | 0.00 | 5.0 |
| 4.0 | 2.47 | 2.59 | 2.49 | -0.02 | -0.01 | 0.04 | 0.00 | 0.00 | 0.00 | 0.00 | 0.00 | 0.00 | 1.587 | 0.000 | 0.00 | 5.1 |
| 4.5 | 2.52 | 2.66 | 2.55 | -0.01 | -0.01 | 0.03 | 0.00 | 0.00 | 0.00 | 0.00 | 0.00 | 0.00 | 1.605 | 0.000 | 0.00 | 5.4 |
| 4.6 | 2.54 | 2.67 | 2.56 | -0.01 | -0.01 | 0.03 | 0.00 | 0.00 | 0.00 | 0.00 | 0.00 | 0.00 | 1.610 | 0.000 | 0.00 | 5.5 |
| 4.7 | 2.55 | 2.69 | 2.58 | -0.01 | -0.01 | 0.03 | 0.00 | 0.00 | 0.00 | 0.00 | 0.00 | 0.00 | 1.614 | 0.000 | 0.00 | 5.5 |
| 4.8 | 2.56 | 2.71 | 2.60 | -0.01 | -0.01 | 0.03 | 0.00 | 0.00 | 0.00 | 0.00 | 0.00 | 0.00 | 1.620 | 0.000 | 0.00 | 5.6 |
| 4.9 | 2.58 | 2.73 | 2.61 | -0.01 | -0.02 | 0.03 | 0.00 | 0.00 | 0.00 | 0.00 | 0.00 | 0.00 | 1.625 | 0.000 | 0.00 | 5.7 |
| 5.0 | 2.60 | 2.75 | 2.63 | -0.01 | -0.02 | 0.02 | 0.00 | 0.00 | 0.00 | 0.00 | 0.00 | 0.00 | 1.631 | 0.000 | 0.00 | 5.8 |
| 5.1 | 2.61 | 2.78 | 2.66 | -0.01 | -0.02 | 0.02 | 0.00 | 0.00 | 0.00 | 0.00 | 0.00 | 0.00 | 1.638 | 0.000 | 0.00 | 5.9 |
| 5.2 | 2.64 | 2.82 | 2.69 | 0.00 | -0.03 | 0.01 | 0.00 | 0.00 | 0.00 | 0.00 | 0.00 | 0.00 | 1.647 | 0.000 | 0.00 | 6.0 |
| 5.3 | 2.66 | 2.86 | 2.72 | 0.01 | -0.03 | 0.00 | 0.00 | 0.00 | 0.00 | 0.00 | 0.00 | 0.00 | 1.658 | 0.000 | 0.00 | 6.1 |
| 5.4 | 2.70 | 3.00 | 2.77 | 0.04 | -0.04 | -0.01 | 0.00 | 0.00 | 0.00 | 0.00 | 0.00 | 0.00 | 1.681 | 0.000 | 0.00 | 6.4 |
| 5.5 | 2.70 | 2.65 | 2.79 | -0.04 | -0.10 | -0.07 | 0.00 | 0.04 | 0.01 | 0.01 | 0.00 | 0.01 | 1.646 | 0.005 | 0.26 | 6.0 |
| 5.6 | 2.78 | 2.95 | 2.93 | 0.05 | -0.13 | -0.13 | 0.00 | 0.00 | 0.00 | 0.00 | 0.00 | 0.00 | 1.699 | 0.000 | 0.00 | 6.7 |
| 5.7 | 2.94 | 3.31 | 3.27 | 0.18 | -0.29 | -0.41 | 0.27 | 0.87 | 0.70 | 0.44 | -0.42 | -0.73 | 1.789 | 0.172 | 9.91 | 8.7 |
| 5.8 | 2.98 | 2.90 | 3.43 | 0.25 | -0.58 | -0.21 | 0.06 | 0.02 | 0.09 | 0.03 | -0.06 | -0.04 | 1.761 | 0.016 | 0.94 | 7.5 |
| 5.9 | 2.34 | 2.62 | 1.93 | -0.35 | 0.56 | 0.52 | 0.00 | 0.00 | 0.00 | 0.00 | 0.00 | 0.00 | 1.515 | 0.000 | 0.00 | 4.4 |
| 6.0 | 2.69 | 2.88 | 2.59 | -0.16 | 0.21 | 0.23 | 0.05 | 0.01 | 0.04 | 0.00 | 0.00 | 0.00 | 1.649 | 0.011 | 0.65 | 6.0 |
| 6.1 | 2.68 | 2.93 | 2.63 | -0.14 | 0.15 | 0.15 | 0.00 | 0.00 | 0.00 | 0.00 | 0.00 | 0.00 | 1.657 | 0.000 | 0.00 | 6.1 |
| 6.2 | 2.75 | 3.08 | 2.79 | -0.14 | 0.14 | 0.09 | 0.00 | 0.00 | 0.00 | 0.00 | 0.00 | 0.00 | 1.696 | 0.000 | 0.02 | 6.7 |
| 6.3 | 2.80 | 3.07 | 2.75 | -0.08 | 0.09 | 0.24 | 0.07 | 0.50 | 0.42 | -0.06 | 0.10 | -0.33 | 1.699 | 0.097 | 6.21 | 7.0 |
| 6.4 | 2.86 | 3.05 | 2.86 | -0.14 | 0.10 | 0.25 | 0.02 | 0.05 | 0.10 | -0.01 | 0.00 | 0.03 | 1.710 | 0.016 | 1.04 | 6.9 |
| 6.5 | 2.90 | 3.16 | 2.85 | -0.15 | 0.11 | 0.17 | 0.04 | 0.12 | 0.21 | -0.03 | 0.03 | 0.07 | 1.724 | 0.036 | 2.38 | 7.1 |
| 6.6 | 2.97 | 3.26 | 2.84 | -0.17 | 0.11 | 0.13 | 0.07 | 0.21 | 0.24 | -0.06 | 0.05 | 0.08 | 1.739 | 0.049 | 3.27 | 7.3 |
| 6.7 | 3.06 | 3.30 | 2.85 | -0.19 | 0.12 | 0.08 | 0.12 | 0.39 | 0.29 | -0.13 | 0.08 | 0.10 | 1.754 | 0.076 | 5.18 | 7.6 |
| 6.8 | 2.92 | 3.01 | 2.64 | -0.03 | 0.00 | 0.01 | 0.18 | 0.41 | 0.30 | -0.14 | 0.14 | 0.06 | 1.693 | 0.087 | 6.00 | 6.8 |
| 6.9 | 2.98 | 3.27 | 2.69 | -0.14 | 0.04 | -0.01 | 0.21 | 0.20 | 0.23 | -0.02 | -0.07 | 0.01 | 1.727 | 0.063 | 4.39 | 7.2 |
| 7.0 | 3.37 | 3.68 | 2.94 | -0.30 | 0.10 | -0.04 | 0.13 | 0.33 | 0.09 | -0.13 | 0.03 | -0.02 | 1.825 | 0.050 | 3.56 | 8.5 |
| 7.1 | 3.06 | 3.81 | 3.01 | -0.06 | 0.02 | 0.00 | 0.23 | 1.02 | 0.17 | -0.33 | 0.09 | -0.07 | 1.819 | 0.131 | 9.44 | 8.8 |
| 7.2 | 3.01 | 2.63 | 2.89 | 0.21 | 0.02 | 0.09 | 0.57 | 1.59 | 0.37 | -0.44 | -0.02 | -0.26 | 1.704 | 0.248 | 18.07 | 8.3 |
| 7.3 | 3.15 | 2.21 | 2.95 | 0.42 | -0.06 | 0.21 | 0.67 | 0.31 | 0.25 | -0.15 | 0.15 | -0.05 | 1.668 | 0.122 | 9.05 | 6.5 |
| 7.4 | 3.26 | 3.04 | 3.13 | 0.21 | -0.16 | 0.06 | 0.20 | 0.26 | 0.18 | 0.00 | 0.01 | -0.06 | 1.774 | 0.061 | 4.57 | 7.8 |
| 7.5 | 3.04 | 3.07 | 2.96 | 0.05 | 0.24 | 0.17 | 0.47 | 0.55 | 0.38 | -0.14 | -0.02 | 0.00 | 1.744 | 0.134 | 10.21 | 7.6 |
| 7.6 | 2.73 | 2.92 | 2.95 | 0.29 | -0.01 | 0.30 | 1.16 | 0.85 | 0.38 | -0.32 | 0.27 | -0.15 | 1.709 | 0.233 | 17.95 | 7.9 |
| 7.7 | 2.92 | 2.75 | 3.05 | 0.13 | 0.03 | 0.23 | 0.39 | 0.55 | 0.35 | 0.04 | 0.03 | 0.01 | 1.709 | 0.126 | 9.82 | 7.1 |
| 7.8 | 3.05 | 2.86 | 2.97 | 0.15 | 0.05 | 0.18 | 0.29 | 0.27 | 0.26 | -0.04 | 0.04 | 0.01 | 1.722 | 0.080 | 6.32 | 7.1 |
| 7.9 | 3.29 | 3.15 | 3.14 | 0.27 | 0.05 | 0.22 | 0.57 | 0.55 | 0.38 | 0.11 | 0.08 | 0.02 | 1.792 | 0.139 | 11.11 | 8.3 |
| 8.0 | 2.83 | 2.91 | 3.01 | -0.01 | -0.03 | 0.12 | 0.73 | 0.50 | 0.30 | 0.27 | 0.06 | 0.02 | 1.714 | 0.149 | 12.07 | 7.3 |
| 8.1 | 3.15 | 3.10 | 3.20 | 0.03 | 0.10 | 0.11 | 0.40 | 0.55 | 0.42 | 0.09 | 0.03 | -0.07 | 1.779 | 0.127 | 10.46 | 8.1 |
| 8.2 | 3.36 | 3.19 | 3.34 | 0.07 | 0.10 | 0.20 | 0.64 | 0.36 | 0.42 | 0.06 | 0.12 | -0.03 | 1.821 | 0.131 | 10.86 | 8.7 |
| 8.3 | 2.97 | 3.10 | 3.10 | 0.02 | -0.01 | 0.19 | 1.01 | 0.50 | 0.53 | 0.26 | 0.18 | 0.05 | 1.760 | 0.194 | 16.33 | 8.2 |
| 8.4 | 3.08 | 3.27 | 3.25 | -0.01 | 0.01 | 0.14 | 0.82 | 0.55 | 0.52 | 0.11 | 0.12 | -0.01 | 1.797 | 0.176 | 14.98 | 8.5 |
| 8.5 | 3.05 | 3.35 | 3.22 | -0.02 | 0.01 | 0.20 | 0.93 | 0.52 | 0.58 | 0.18 | 0.11 | 0.00 | 1.801 | 0.188 | 16.18 | 8.7 |
| 8.6 | 2.91 | 3.39 | 3.35 | -0.10 | 0.02 | 0.24 | 0.53 | 0.49 | 0.38 | 0.04 | 0.01 | -0.03 | 1.798 | 0.130 | 11.31 | 8.3 |
| 8.7 | 2.81 | 3.40 | 3.14 | -0.10 | -0.08 | 0.14 | 0.57 | 0.58 | 0.52 | 0.09 | 0.03 | -0.04 | 1.772 | 0.157 | 13.87 | 8.0 |
| 8.8 | 3.08 | 3.54 | 3.33 | -0.10 | -0.08 | 0.26 | 0.67 | 0.68 | 0.70 | 0.02 | 0.09 | 0.03 | 1.831 | 0.186 | 16.60 | 9.0 |
| 8.9 | 3.06 | 3.49 | 3.42 | -0.05 | 0.00 | 0.23 | 0.75 | 0.81 | 0.73 | 0.05 | -0.02 | 0.12 | 1.835 | 0.208 | 18.80 | 9.2 |
| 9.0 | 3.00 | 3.50 | 3.42 | -0.02 | 0.06 | 0.18 | 0.55 | 0.66 | 0.71 | 0.06 | 0.09 | 0.06 | 1.826 | 0.176 | 16.03 | 8.9 |
| 9.1 | 3.16 | 3.59 | 3.31 | -0.11 | -0.04 | 0.15 | 0.64 | 0.76 | 0.69 | 0.13 | 0.11 | -0.02 | 1.842 | 0.190 | 17.54 | 9.2 |
| 9.2 | 3.26 | 3.68 | 3.43 | -0.15 | -0.06 | 0.27 | 0.82 | 1.14 | 0.83 | 0.03 | 0.13 | -0.05 | 1.876 | 0.248 | 23.10 | 9.9 |
| 9.3 | 3.22 | 3.44 | 3.59 | -0.05 | -0.09 | 0.37 | 0.85 | 1.04 | 0.83 | 0.07 | 0.10 | 0.04 | 1.864 | 0.243 | 22.93 | 9.7 |
| 9.4 | 3.10 | 3.46 | 3.52 | -0.17 | -0.09 | 0.31 | 0.77 | 1.24 | 0.99 | 0.15 | 0.13 | 0.11 | 1.852 | 0.270 | 25.70 | 9.7 |
| 9.5 | 3.40 | 3.51 | 3.59 | -0.14 | -0.09 | 0.39 | 0.85 | 1.08 | 1.22 | -0.09 | 0.07 | 0.14 | 1.890 | 0.277 | 26.71 | 10.3 |
| 9.6 | 3.13 | 3.34 | 3.51 | -0.03 | -0.05 | 0.28 | 1.07 | 1.31 | 1.21 | 0.05 | 0.18 | 0.22 | 1.852 | 0.323 | 31.40 | 10.1 |
| 9.7 | 3.22 | 3.39 | 3.47 | -0.17 | -0.18 | 0.28 | 0.95 | 1.17 | 1.30 | 0.04 | 0.13 | 0.20 | 1.858 | 0.306 | 30.11 | 10.0 |
| 9.8 | 3.27 | 3.46 | 3.46 | -0.12 | -0.11 | 0.23 | 0.97 | 1.08 | 1.26 | 0.05 | 0.14 | 0.16 | 1.867 | 0.296 | 29.42 | 10.1 |
| 9.9 | 3.36 | 3.48 | 3.36 | -0.26 | -0.18 | 0.19 | 1.10 | 1.18 | 1.39 | 0.07 | 0.12 | 0.22 | 1.873 | 0.327 | 32.85 | 10.4 |
| 10.0 | 3.22 | 3.34 | 3.12 | -0.28 | -0.24 | 0.13 | 1.26 | 1.25 | 1.32 | -0.07 | 0.02 | 0.14 | 1.830 | 0.349 | 35.38 | 10.0 |
| 10.1 | 3.10 | 3.53 | 3.24 | -0.22 | -0.18 | 0.27 | 1.31 | 1.11 | 1.32 | -0.10 | 0.02 | 0.15 | 1.845 | 0.337 | 34.52 | 10.1 |
| 10.2 | 3.13 | 3.55 | 3.33 | -0.12 | -0.24 | 0.25 | 1.23 | 1.17 | 1.38 | -0.07 | -0.01 | 0.16 | 1.858 | 0.338 | 34.96 | 10.3 |
| 10.3 | 3.20 | 3.69 | 3.38 | -0.21 | -0.20 | 0.21 | 1.30 | 1.29 | 1.48 | -0.10 | -0.18 | 0.30 | 1.885 | 0.360 | 37.62 | 10.8 |
| 10.4 | 3.14 | 3.64 | 3.35 | -0.11 | -0.13 | 0.14 | 1.34 | 1.41 | 1.55 | -0.20 | -0.10 | 0.28 | 1.877 | 0.382 | 40.27 | 10.9 |
| 10.5 | 3.11 | 3.97 | 3.36 | -0.09 | -0.09 | 0.17 | 1.28 | 1.27 | 1.41 | -0.13 | -0.08 | 0.06 | 1.898 | 0.347 | 36.96 | 10.9 |
| 10.6 | 3.30 | 4.01 | 3.58 | -0.10 | -0.04 | 0.28 | 1.27 | 1.50 | 1.62 | -0.14 | -0.14 | 0.17 | 1.942 | 0.377 | 40.49 | 11.7 |
| 10.7 | 3.40 | 4.40 | 3.62 | -0.17 | 0.01 | 0.44 | 1.21 | 1.46 | 1.57 | -0.11 | -0.06 | 0.14 | 1.984 | 0.357 | 38.71 | 12.1 |
| 10.8 | 3.31 | 4.35 | 3.49 | -0.12 | 0.01 | 0.52 | 1.41 | 1.80 | 1.76 | -0.17 | -0.04 | 0.15 | 1.973 | 0.419 | 45.87 | 12.4 |
| 10.9 | 3.35 | 4.64 | 3.70 | 0.03 | 0.00 | 0.67 | 1.47 | 2.16 | 1.86 | -0.19 | 0.08 | 0.42 | 2.025 | 0.452 | 49.97 | 13.3 |
| 11.0 | 3.52 | 4.05 | 3.65 | 0.02 | 0.00 | 0.25 | 1.50 | 2.16 | 2.03 | -0.09 | 0.05 | 0.38 | 1.992 | 0.476 | 53.09 | 13.2 |
| 11.1 | 3.44 | 4.40 | 3.51 | -0.04 | -0.07 | 0.60 | 1.67 | 2.21 | 2.20 | -0.05 | -0.02 | 0.39 | 2.010 | 0.504 | 56.74 | 13.6 |
| 11.2 | 3.43 | 4.66 | 3.60 | -0.06 | 0.04 | 0.51 | 1.82 | 2.51 | 2.20 | -0.05 | -0.02 | 0.52 | 2.044 | 0.533 | 60.49 | 14.2 |
| 11.3 | 3.25 | 4.71 | 2.90 | -0.13 | -0.08 | 0.04 | 1.78 | 2.77 | 2.20 | -0.02 | 0.01 | 0.58 | 1.985 | 0.566 | 64.87 | 13.9 |
| 11.4 | 3.29 | 5.60 | 2.88 | -0.55 | -0.16 | -0.25 | 2.01 | 5.29 | 2.49 | -0.18 | 0.16 | 0.86 | 2.124 | 0.769 | 88.83 | 17.2 |
| 11.5 | 3.44 | 3.36 | 3.19 | -0.12 | -0.11 | 0.30 | 2.18 | 3.45 | 2.58 | -0.14 | 0.02 | 0.55 | 1.954 | 0.700 | 81.60 | 15.2 |
| 11.6 | 3.09 | 2.96 | 2.42 | 0.46 | 0.30 | -0.86 | 2.30 | 4.33 | 2.55 | -0.28 | -0.09 | 0.84 | 1.870 | 0.819 | 96.26 | 16.6 |
| 11.7 | 3.17 | 1.08 | 2.88 | 0.13 | -0.22 | -0.10 | 2.40 | 6.43 | 2.49 | -0.89 | -0.09 | 0.68 | 1.848 | 1.020 | 120.95 | 19.5 |
| 11.8 | 2.76 | 1.17 | 2.58 | 0.24 | -0.16 | -0.31 | 2.39 | 4.46 | 2.56 | -0.62 | -0.15 | 0.87 | 1.730 | 0.907 | 108.43 | 17.0 |
| 11.9 | 2.76 | 1.09 | 2.66 | 0.35 | -0.04 | -0.43 | 2.04 | 2.56 | 2.16 | -0.03 | -0.09 | 0.14 | 1.629 | 0.693 | 83.57 | 13.2 |
| 12.0 | 2.76 | 1.39 | 2.79 | 0.06 | -0.13 | -0.02 | 2.34 | 2.94 | 2.45 | -0.24 | -0.12 | 0.46 | 1.699 | 0.758 | 92.25 | 14.0 |
| 12.1 | 2.64 | 1.42 | 2.52 | 0.13 | -0.07 | -0.21 | 2.38 | 3.38 | 2.84 | -0.41 | -0.21 | 0.88 | 1.704 | 0.842 | 103.21 | 15.4 |
| 12.2 | 2.58 | 0.94 | 2.23 | 0.30 | -0.06 | -0.54 | 2.22 | 2.87 | 2.64 | -0.28 | -0.07 | 0.65 | 1.601 | 0.805 | 99.51 | 14.8 |
| 12.3 | 2.38 | 1.10 | 1.99 | 0.33 | -0.06 | -0.40 | 2.39 | 2.56 | 2.71 | -0.16 | -0.16 | 0.29 | 1.574 | 0.811 | 101.05 | 14.3 |
| 12.4 | 2.47 | 1.57 | 2.01 | 0.23 | -0.09 | -0.42 | 2.49 | 2.77 | 2.66 | -0.13 | -0.14 | 0.53 | 1.634 | 0.807 | 101.47 | 14.4 |
| 12.5 | 2.45 | 1.68 | 2.18 | 0.34 | 0.00 | -0.25 | 2.51 | 2.49 | 2.68 | -0.16 | -0.17 | 0.30 | 1.645 | 0.779 | 98.68 | 13.7 |
| 12.6 | 2.37 | 1.48 | 1.99 | 0.22 | 0.00 | -0.25 | 2.14 | 2.40 | 2.32 | 0.01 | -0.04 | 0.27 | 1.573 | 0.727 | 92.82 | 12.4 |
| 12.7 | 2.31 | 1.35 | 1.90 | 0.16 | -0.05 | -0.40 | 2.23 | 2.63 | 2.42 | -0.11 | -0.05 | 0.26 | 1.566 | 0.774 | 99.69 | 13.4 |
| 12.8 | 2.42 | 1.45 | 1.90 | 0.26 | -0.11 | -0.29 | 2.25 | 2.38 | 2.41 | -0.04 | -0.03 | 0.23 | 1.575 | 0.745 | 96.71 | 12.8 |
| 12.9 | 2.46 | 1.33 | 1.97 | 0.17 | -0.09 | -0.43 | 2.25 | 2.35 | 2.22 | -0.04 | -0.04 | 0.31 | 1.563 | 0.726 | 94.93 | 12.6 |
| 13.0 | 2.46 | 1.42 | 2.04 | 0.15 | -0.12 | -0.48 | 2.33 | 2.17 | 2.31 | 0.07 | -0.13 | 0.23 | 1.579 | 0.719 | 94.70 | 12.4 |
| 13.1 | 2.55 | 1.65 | 1.93 | 0.18 | 0.06 | -0.46 | 2.53 | 2.12 | 2.28 | 0.04 | -0.16 | 0.17 | 1.601 | 0.722 | 95.82 | 12.5 |
| 13.2 | 2.53 | 1.77 | 2.05 | 0.08 | -0.04 | -0.53 | 2.37 | 2.12 | 2.16 | -0.01 | -0.11 | 0.15 | 1.610 | 0.689 | 92.18 | 12.0 |
| 13.3 | 2.53 | 1.82 | 2.09 | 0.14 | 0.05 | -0.55 | 2.31 | 2.13 | 2.08 | 0.02 | -0.09 | 0.03 | 1.613 | 0.674 | 90.86 | 11.8 |
| 13.4 | 2.40 | 1.78 | 2.11 | 0.16 | -0.05 | -0.45 | 2.41 | 2.30 | 2.10 | -0.07 | -0.07 | -0.05 | 1.611 | 0.704 | 95.67 | 12.1 |
| 13.5 | 2.48 | 1.74 | 2.44 | 0.15 | -0.01 | -0.53 | 2.38 | 2.37 | 2.28 | -0.08 | -0.09 | -0.11 | 1.650 | 0.710 | 97.11 | 12.7 |
| 13.6 | 2.47 | 1.67 | 2.40 | 0.30 | -0.21 | -0.48 | 3.39 | 2.47 | 2.72 | -0.11 | -0.15 | -0.19 | 1.699 | 0.842 | 116.02 | 15.1 |
| 13.7 | 1.96 | 1.49 | 1.76 | 0.24 | -0.10 | -0.27 | 3.17 | 2.45 | 2.62 | 0.02 | -0.17 | -0.38 | 1.579 | 0.870 | 120.75 | 14.7 |
| 13.8 | 3.08 | 1.57 | 2.37 | 0.47 | -0.35 | -0.61 | 2.22 | 2.34 | 2.25 | -0.03 | -0.12 | -0.19 | 1.673 | 0.677 | 94.75 | 12.8 |
| 13.9 | -0.77 | 1.53 | 2.33 | -0.34 | 0.31 | -0.33 | 2.26 | 2.37 | 2.54 | -0.09 | -0.25 | -0.25 | 1.347 | 0.886 | 124.82 | 19.1 |
| 14.0 | 0.96 | 1.31 | 1.96 | -0.07 | 0.30 | 0.04 | 2.55 | 2.49 | 3.00 | -0.05 | -0.25 | -0.44 | 1.490 | 0.900 | 127.64 | 15.1 |
| 14.1 | 1.52 | 1.29 | 2.56 | 0.16 | 0.54 | 0.42 | 2.41 | 2.28 | 5.62 | 0.19 | 0.12 | 0.02 | 1.683 | 1.021 | 145.96 | 17.6 |
| 14.2 | 1.73 | 1.26 | 1.02 | 0.02 | 0.36 | 0.11 | 2.45 | 2.11 | 2.36 | 0.08 | 0.05 | 0.11 | 1.415 | 0.814 | 117.22 | 13.2 |
| 14.3 | 1.27 | 1.34 | 0.99 | -0.02 | 0.03 | -0.06 | 2.47 | 2.08 | 2.21 | -0.01 | 0.04 | 0.02 | 1.370 | 0.823 | 119.23 | 13.0 |
| 14.4 | 1.66 | 1.39 | 1.35 | -0.06 | 0.10 | -0.19 | 2.31 | 2.27 | 2.51 | 0.00 | -0.01 | -0.02 | 1.457 | 0.810 | 118.26 | 13.0 |
| 14.5 | 1.19 | 1.29 | 1.08 | 0.08 | 0.06 | -0.10 | 2.48 | 2.16 | 2.22 | -0.05 | -0.17 | 0.05 | 1.371 | 0.835 | 122.66 | 13.2 |
| 14.6 | 0.92 | 1.27 | 1.05 | 0.07 | 0.11 | -0.17 | 2.38 | 2.08 | 2.19 | -0.04 | -0.02 | 0.07 | 1.332 | 0.832 | 123.17 | 13.2 |
| 14.7 | 1.26 | 1.42 | 1.28 | 0.14 | 0.04 | -0.21 | 2.26 | 2.19 | 2.30 | -0.08 | 0.07 | -0.06 | 1.402 | 0.803 | 119.62 | 12.7 |
| 14.8 | 1.18 | 1.24 | 1.12 | 0.13 | -0.01 | -0.10 | 2.45 | 2.11 | 2.32 | -0.03 | -0.05 | -0.06 | 1.371 | 0.836 | 125.41 | 13.2 |
| 14.9 | 1.23 | 1.29 | 1.23 | 0.13 | 0.04 | -0.10 | 2.17 | 2.21 | 2.18 | 0.03 | -0.02 | -0.06 | 1.372 | 0.796 | 120.28 | 12.4 |
| 15.0 | 1.33 | 1.35 | 1.12 | 0.05 | 0.03 | -0.16 | 2.27 | 2.19 | 2.19 | 0.10 | -0.10 | -0.01 | 1.382 | 0.802 | 121.87 | 12.5 |
| 15.1 | 1.33 | 1.23 | 1.19 | 0.11 | 0.10 | -0.13 | 2.19 | 2.19 | 2.18 | 0.01 | -0.05 | 0.00 | 1.372 | 0.796 | 121.89 | 12.4 |
| 15.2 | 1.39 | 1.32 | 1.16 | 0.07 | 0.01 | -0.15 | 2.36 | 2.10 | 2.19 | 0.04 | -0.05 | 0.06 | 1.389 | 0.798 | 122.97 | 12.5 |
| 15.3 | 1.28 | 1.36 | 1.21 | 0.09 | 0.07 | -0.19 | 2.33 | 2.25 | 2.07 | 0.02 | -0.08 | 0.00 | 1.386 | 0.799 | 123.87 | 12.5 |
| 15.4 | 1.24 | 1.21 | 1.07 | 0.13 | 0.07 | -0.22 | 2.06 | 2.25 | 2.05 | -0.02 | 0.02 | -0.09 | 1.341 | 0.790 | 123.38 | 12.3 |
| 15.5 | 1.24 | 1.11 | 1.11 | 0.11 | 0.17 | -0.20 | 2.29 | 2.33 | 2.11 | 0.09 | -0.02 | -0.04 | 1.355 | 0.827 | 129.96 | 13.1 |
| 16.0 | 1.13 | 0.98 | 0.94 | 0.05 | -0.03 | -0.09 | 2.54 | 2.25 | 2.18 | 0.15 | -0.01 | -0.13 | 1.333 | 0.871 | 141.26 | 14.0 |
| 16.5 | 1.02 | 1.12 | 1.17 | 0.13 | -0.05 | -0.07 | 2.21 | 2.00 | 1.99 | 0.17 | -0.11 | -0.15 | 1.311 | 0.787 | 131.60 | 12.0 |
| 17.0 | 0.79 | 0.78 | 0.89 | -0.12 | 0.07 | -0.15 | 2.05 | 2.06 | 1.95 | 0.16 | -0.09 | -0.06 | 1.224 | 0.825 | 142.17 | 13.1 |
| 17.5 | 0.59 | 0.68 | 0.79 | -0.08 | 0.08 | 0.00 | 2.20 | 2.02 | 1.94 | -0.02 | 0.04 | -0.10 | 1.193 | 0.859 | 152.40 | 14.0 |
| 18.0 | 0.46 | 0.62 | 0.65 | -0.05 | 0.06 | 0.06 | 2.08 | 2.09 | 2.08 | 0.06 | 0.05 | -0.13 | 1.170 | 0.889 | 162.27 | 14.9 |
| 18.5 | 0.49 | 0.39 | 0.56 | -0.12 | 0.07 | 0.08 | 2.06 | 2.01 | 2.14 | -0.01 | 0.02 | -0.15 | 1.141 | 0.907 | 170.14 | 15.6 |
| 19.0 | 0.43 | 0.40 | 0.35 | -0.01 | 0.09 | 0.11 | 1.85 | 1.61 | 1.93 | -0.06 | 0.04 | 0.02 | 1.057 | 0.850 | 163.64 | 14.7 |
| 19.5 | 0.22 | 0.21 | 0.19 | -0.03 | 0.00 | 0.11 | 1.87 | 1.72 | 1.88 | -0.05 | 0.13 | 0.04 | 1.010 | 0.902 | 178.36 | 16.8 |
| 20.0 | 0.09 | 0.18 | 0.00 | 0.02 | -0.02 | -0.06 | 1.62 | 1.56 | 1.63 | 0.03 | 0.03 | 0.01 | 0.921 | 0.870 | 176.37 | 17.2 |
| 20.5 | 0.03 | 0.02 | 0.10 | 0.04 | 0.05 | -0.05 | 1.42 | 1.35 | 1.46 | 0.03 | 0.07 | 0.01 | 0.855 | 0.825 | 171.35 | 17.1 |
| 21.0 | -0.05 | 0.10 | -0.04 | 0.03 | 0.02 | -0.01 | 1.30 | 1.34 | 1.43 | 0.00 | -0.02 | 0.03 | 0.824 | 0.823 | 175.18 | 17.7 |
| 21.5 | -0.02 | 0.00 | -0.03 | 0.01 | -0.02 | -0.04 | 1.19 | 1.22 | 1.26 | 0.07 | 0.08 | 0.02 | 0.775 | 0.787 | 171.40 | 17.8 |
| 22.0 | 0.02 | 0.12 | -0.02 | 0.00 | -0.03 | 0.00 | 1.06 | 1.11 | 1.08 | 0.05 | 0.01 | 0.02 | 0.751 | 0.722 | 161.06 | 16.3 |
| 22.5 | 0.05 | 0.10 | 0.03 | -0.02 | 0.00 | 0.03 | 0.97 | 0.97 | 0.99 | 0.06 | 0.04 | -0.03 | 0.720 | 0.677 | 154.43 | 15.7 |
| 23.0 | 0.05 | 0.05 | 0.00 | -0.01 | -0.05 | 0.00 | 0.95 | 0.92 | 0.91 | 0.01 | 0.02 | 0.01 | 0.694 | 0.668 | 155.65 | 16.3 |
| 23.5 | 0.09 | 0.07 | 0.12 | -0.04 | 0.01 | -0.02 | 0.88 | 0.86 | 0.84 | 0.03 | 0.00 | 0.01 | 0.692 | 0.621 | 147.85 | 14.8 |
| 24.0 | 0.10 | 0.14 | 0.10 | -0.06 | -0.04 | -0.03 | 0.76 | 0.84 | 0.77 | -0.03 | 0.03 | 0.00 | 0.675 | 0.584 | 141.99 | 14.3 |
| 24.5 | 0.16 | 0.14 | 0.08 | -0.05 | -0.01 | -0.01 | 0.70 | 0.74 | 0.69 | -0.02 | -0.03 | 0.01 | 0.651 | 0.547 | 135.78 | 14.0 |
| 25.0 | 0.16 | 0.18 | 0.16 | -0.04 | -0.01 | -0.01 | 0.69 | 0.71 | 0.63 | -0.03 | -0.05 | -0.02 | 0.657 | 0.515 | 130.50 | 12.8 |

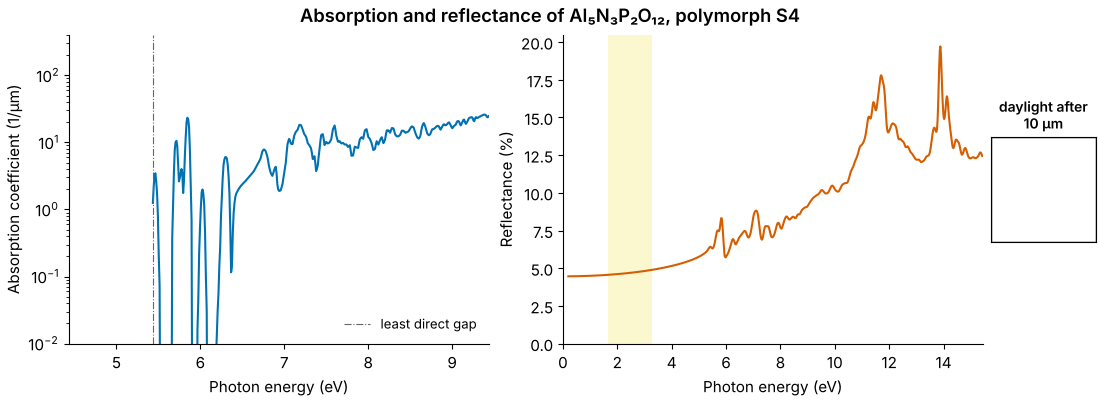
The absorption coefficient of the mean permittivity (left), and the reflectance face on as a mean over polarisations, smoothed by 0.05 eV (middle), moved up by 1.30 eV to HSE06's gap. Yellow marks the visible range. The square is the colour of daylight after 10 µm of the crystal, with no loss to reflection.

Daylight that has passed 10 µm of the crystal has the CIELAB coordinates L* 100, a* 0, b* 0, which is colourless. With no shift it has L* 100, a* 0, b* 0, which is colourless. Daylight and the eye are the CIE's standards, D65 and the observer of 1931.

These are the most prominent peaks of the mean ε₂ between bands below 15 eV, after smoothing by 0.1 eV. The shares are those of the transitions within 0.25 eV of each, by the shells on which they start and end.

| Energy (eV) | ε₂ | Largest shares |
| --- | --- | --- |
| 5.82 | 0.34 | O p → N p 49%, P p → N p 14% and P s → N p 13% |
| 7.18 | 0.58 | O p → N p 36% and O p → O p 11% |
| 11.68 | 3.20 | O p → O p 20%, N p → N p 18% and O p → N p 16% |
| 13.86 | 2.94 | O p → O p 25%, O p → N p 10% and O p → Al p 9% |

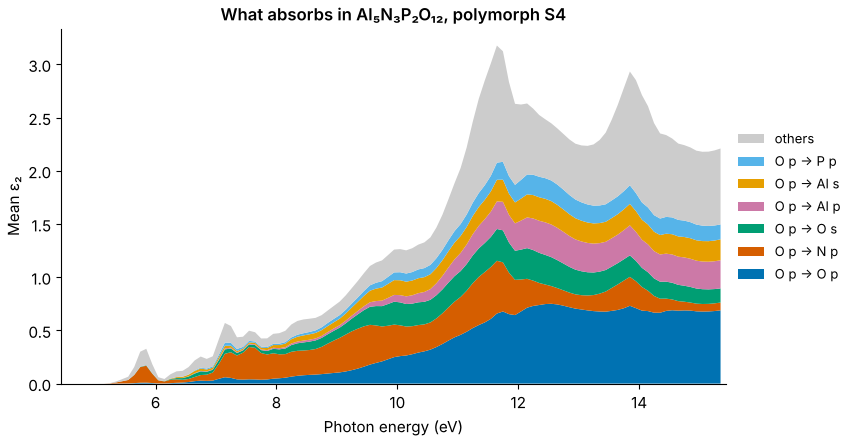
The mean ε₂, moved up by 1.30 eV to HSE06's gap, smoothed by 0.1 eV and split by the shells on which its transitions start and end. The shares are those at the coarser mesh's points, by the states' weights in the atoms' spheres.

#### Energy loss and films

A fast electron loses energy in proportion to −Im(1/ε), which peaks at a plasmon, where ε₁ passes through zero. A peak at which ε₁ stays far from zero comes from transitions between bands, and the main plasmon can lie above the range shown. Local fields, which are left out, move such peaks, and transitions above 30 eV count here only by their static part. The curve is highest near the end of its range, and isn't reliable there, since local fields can damp such a rise strongly and the calculated bands are running out.

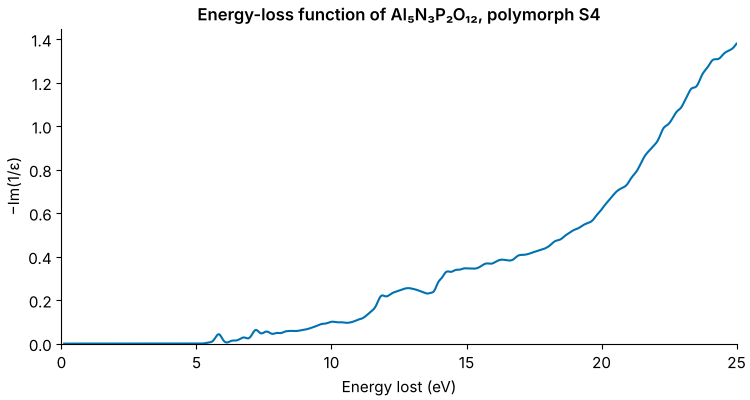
The loss function of the mean permittivity, as fast electrons would see it at small angles, moved up by 1.30 eV to HSE06's gap, smoothed by 0.1 eV.

A free-standing film of thickness d passes the share |(1 − r²) e^(iδ) / (1 − r² e^(2iδ))|² of the light, with r = (√ε − 1)/(√ε + 1) and δ = 2π √ε d/λ. The table gives it in %, for the mean permittivity.

| Wavelength (nm) | 50 nm | 200 nm | 1000 nm |
| --- | --- | --- | --- |
| 193 | 88.2 | 56.5 | 16.1 |
| 248 | 83.3 | 82.1 | 94.6 |
| 355 | 82.5 | 91.4 | 96.2 |
| 405 | 84.2 | 82.7 | 88.8 |
| 486 | 87.1 | 89.1 | 84.3 |
| 589 | 90.1 | 99.5 | 90.4 |
| 656 | 91.6 | 99.3 | 88.9 |
| 1064 | 96.3 | 84.3 | 97.9 |
| 1550 | 98.2 | 85.0 | 99.9 |
| 2500 | 99.3 | 91.3 | 92.2 |

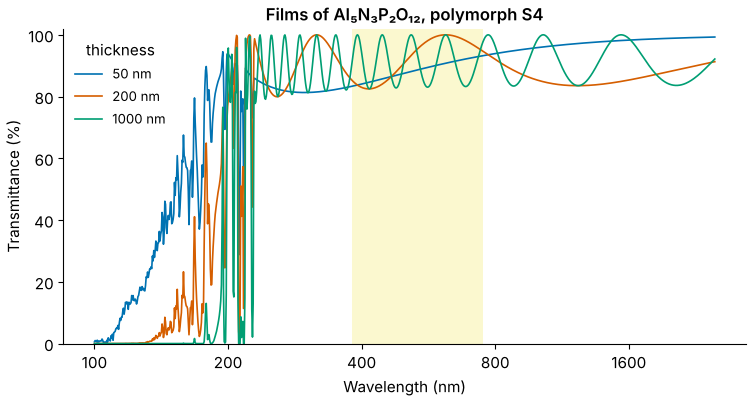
The transmittance of free-standing films of fine grains, with their interference fringes, moved up by 1.30 eV to HSE06's gap. Yellow marks the visible range.

#### Refractive index

Under the gap the principal indices are the roots of the tensor's eigenvalues, and the birefringence is the greatest less the least. The lattice's part, which lowers the index in the infrared, is left out.

| Wavelength (nm) | Least | Middle | Greatest | Mean | Birefringence |
| --- | --- | --- | --- | --- | --- |
| 248 | 1.609 | 1.624 | 1.661 | 1.631 | 0.052 |
| 355 | 1.558 | 1.560 | 1.600 | 1.573 | 0.042 |
| 405 | 1.549 | 1.550 | 1.590 | 1.563 | 0.041 |
| 486 | 1.540 | 1.541 | 1.580 | 1.554 | 0.040 |
| 589 | 1.534 | 1.535 | 1.574 | 1.548 | 0.040 |
| 656 | 1.532 | 1.533 | 1.571 | 1.545 | 0.039 |
| 1064 | 1.526 | 1.527 | 1.564 | 1.539 | 0.039 |
| 1550 | 1.524 | 1.525 | 1.562 | 1.537 | 0.039 |
| 2500 | 1.523 | 1.524 | 1.561 | 1.536 | 0.039 |
| 5000 | 1.522 | 1.524 | 1.561 | 1.535 | 0.039 |

The Abbe number is (n₅₈₉ − 1)/(n₄₈₆ − n₆₅₆) = 0.5478/0.00877 = 62. Infrared phonons and excitons, which are missing, would both lower it.

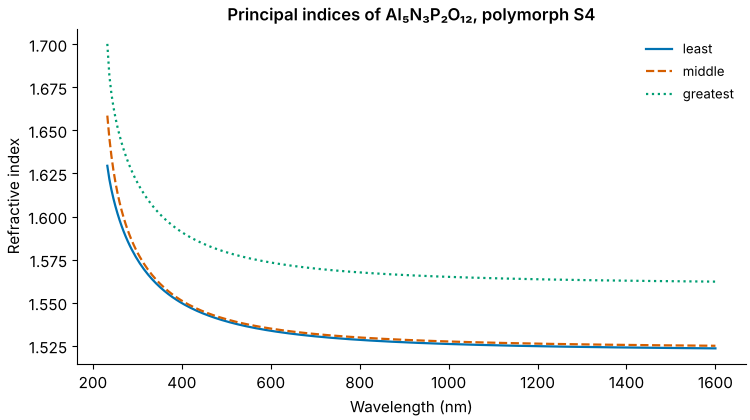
The three principal refractive indices where the crystal doesn't absorb by direct transitions, moved up by 1.30 eV to HSE06's gap. The lattice's part is left out.

Up to 4.08 eV the mean permittivity fits Sellmeier's form n² = 1.6338 + 0.7237 λ²/(λ² − 0.01750), with λ in µm, and misses by 1.0e-04 as a root mean square. From it come the group index, n − λ dn/dλ, and the dispersion of the group velocity, λ³/(2πc²) d²n/dλ². The lattice's part, which turns the dispersion negative in the infrared, is left out.

| Wavelength (nm) | Index | Group index | Dispersion (fs²/mm) |
| --- | --- | --- | --- |
| 355 | 1.573 | 1.659 | 194 |
| 405 | 1.563 | 1.625 | 153 |
| 486 | 1.554 | 1.594 | 114 |
| 589 | 1.548 | 1.574 | 87 |
| 656 | 1.545 | 1.566 | 76 |
| 1064 | 1.539 | 1.547 | 43 |
| 1550 | 1.537 | 1.541 | 29 |
| 2500 | 1.536 | 1.537 | 18 |

#### Excitons

The gap is indirect, so this is the exciton between the two band edges, and not the one that light makes directly. The band structure's run gave the edges' curvatures along x, y and z, as inverse masses in units of the free electron's: 0.131, 0.010, 0.042 for holes and 0.026, 0.042, 0.000 for electrons. Their means are 0.061 and 0.023, so the reduced mass is μ = 1/(0.061 + 0.023) = 11.952. With the electronic permittivity ε = 2.36, the hydrogen model binds an exciton by 13.606 eV × μ/ε² = 29261 meV, at a radius of 0.529 Å × ε/μ = 0.1 Å. That radius is under 8 Å, the least at which the model is trusted here, so the number only says that the exciton is tightly bound.

#### Error bars

Each value was found again from the coarser mesh's spectrum, and with the gap raised by its own error bar. Its error bar is the root of the sum of the two changes' squares. That covers the sampling of the Brillouin zone alone. The last column has each value with r²SCAN+rVV10's own gap, and so shows how much it hangs on the functional. Neither covers excitons, local fields or the lattice's motion.

|  | Finer mesh | Coarser mesh | Gap raised by its error bar | ± | With no shift |
| --- | --- | --- | --- | --- | --- |
| Mean electronic permittivity after the shift | 2.357 | 2.360 | 2.356 | 0.003 | 2.504 |
| Least principal permittivity | 2.316 | 2.320 | 2.315 | 0.004 | 2.457 |
| Greatest principal permittivity | 2.435 | 2.437 | 2.433 | 0.002 | 2.592 |
| Mean index at 589 nm | 1.5478 | 1.5488 | 1.5472 | 0.0011 | 1.6008 |
| Birefringence at 589 nm without local fields | 0.0397 | 0.0387 | 0.0396 | 0.0009 | 0.0444 |
| Abbe number | 62.4 | 62.3 | 62.7 | 0.2 | 44.1 |
| Energy at which absorption first reaches 1 per µm (eV) | 5.434 | 5.434 | 5.450 | 0.016 | 4.140 |
| Absorption 0.5 eV above the least direct gap (1/µm) | 0.00 | 0.00 | 0.00 | 0.00 | 0.00 |
| Absorption 1 eV above the least direct gap (1/µm) | 1.79 | 0.46 | 1.80 | 1.34 | 1.42 |
| Reflectance at 589 nm (%) | 4.62 | 4.64 | 4.62 | 0.01 | 5.34 |

The error bar of HSE06's gaps is the 0.0161 eV between its two meshes, and covers the mesh alone.

#### Limits

The shift rests on HSE06. Another hybrid can give another gap, which the error bars don't cover.

The exciton's radius is too small for the hydrogen model, so its binding is only a rough size.

Local fields differ between the axes, so they can change the birefringence by far more than its error bar here. A self-consistent response to a field includes them, and this spectrum doesn't.



Further known sources of error: the limited number of empty bands.

## Carrier masses of Al5N3P2O12 (S4)

The bands are VASP's, in r²SCAN, with a Hubbard U where the polymorph has one.

The values are those of state S4, which stands for the polymorph.

### The bands

The cell, in Å, is the one relaxed in r²SCAN+rVV10, with 44 atoms. Tensors below are in its Cartesian frame, directions in square brackets are the nearest short multiples of its vectors, within 8°, and k-points are fractions of its reciprocal vectors.

```
    7.4063    -0.0045     0.0125
    2.7123     8.4060    -0.0213
    2.6848     0.5586     8.9284
```

The density was found in r²SCAN without spin–orbit coupling, in VASP, with plane waves to 500 eV on a 4×3×3 mesh. rVV10, which serves the forces, is left out.

VASP printed these iterations, with the energy, its change and the residuals:

```
       N       E                     dE             d eps       ncg     rms          rms(c)
DAV:   1    -0.412309455110E+03   -0.41231E+03   -0.88690E+00  7928   0.156E+01    0.551E+00
DAV:   2    -0.412263309114E+03    0.46146E-01   -0.37155E-01  8792   0.283E+00    0.445E+00
DAV:   3    -0.412263774912E+03   -0.46580E-03   -0.15254E-01  8776   0.132E+00    0.693E-01
DAV:   4    -0.412257803645E+03    0.59713E-02   -0.44057E-02  8720   0.101E+00    0.602E-01
DAV:   5    -0.412257425675E+03    0.37797E-03   -0.29363E-03  8072   0.234E-01    0.115E-01
DAV:   6    -0.412257391104E+03    0.34571E-04   -0.45068E-04  8368   0.131E-01    0.821E-02
DAV:   7    -0.412257381899E+03    0.92044E-05   -0.74293E-05  4472   0.410E-02    0.227E-02
DAV:   8    -0.412257382830E+03   -0.93073E-06   -0.19650E-05  4024   0.400E-02
   1 F= -.41225738E+03 E0= -.41225738E+03  d E =-.203844E-27
```

Transport needs the bands' slopes within a few kT of each edge, which a uniform mesh smooths over where a valley is narrow. So the levels were found on a 6×6×6 mesh. No band bends sharply enough near an edge to need a finer spacing there. The mesh has 112 distinct k-points. 1 valence and 7 conduction bands come within 1.2 eV of the edges, and BoltzTraP2 fitted each by a Fourier series that reaches 99 Å in real space. The density, the levels and the fit took 2512 s on 16 CPUs (AMD EPYC).

These are the levels in eV that VASP returned at those k-points, beginning with the nearest to either edge. V1 is the highest valence level and C1 the lowest conduction level.

| k | V1 | C1 | C2 | C3 |
| --- | --- | --- | --- | --- |
| (0.5, 0.5, 0) | 2.9549 | 7.1092 | 7.3509 | 7.4055 |
| (0.333, −0.167, 0.167) | 2.9382 | 7.0977 | 7.3535 | 7.4152 |
| (0.5, 0, 0.5) | 2.9431 | 7.0978 | 7.3494 | 7.4333 |
| (0.333, −0.167, 0) | 2.9426 | 7.0979 | 7.3552 | 7.4124 |
| (0.5, 0, 0.333) | 2.9450 | 7.0981 | 7.3508 | 7.4288 |
| (0.333, −0.167, 0.333) | 2.9367 | 7.0985 | 7.3522 | 7.4231 |
| (0.5, 0, 0.167) | 2.9488 | 7.0986 | 7.3534 | 7.4202 |
| (0.5, 0.333, 0) | 2.9538 | 7.1065 | 7.3539 | 7.4062 |
| (0.5, 0, 0) | 2.9508 | 7.0989 | 7.3546 | 7.4161 |
| (0.333, −0.167, −0.167) | 2.9457 | 7.0991 | 7.3556 | 7.4176 |
| (0.5, 0.333, −0.167) | 2.9531 | 7.1054 | 7.3484 | 7.4172 |
| (0.333, −0.167, 0.5) | 2.9398 | 7.0994 | 7.3528 | 7.4281 |
| (0.5, 0.5, 0.167) | 2.9529 | 7.1090 | 7.3505 | 7.4156 |
| (0.167, −0.333, 0) | 2.9261 | 7.0997 | 7.3578 | 7.4095 |
| (0.333, −0.167, −0.333) | 2.9443 | 7.0998 | 7.3543 | 7.4254 |
| (0.5, 0.167, −0.333) | 2.9474 | 7.0998 | 7.3513 | 7.4254 |
| (0.5, 0.167, −0.167) | 2.9512 | 7.1002 | 7.3517 | 7.4163 |
| (0.333, −0.333, 0) | 2.9464 | 7.1005 | 7.3569 | 7.4103 |
| (0.333, −0.333, 0.167) | 2.9423 | 7.1005 | 7.3561 | 7.4153 |
| (0.5, 0.167, 0.5) | 2.9441 | 7.1005 | 7.3540 | 7.4318 |
| (0.5, 0.167, 0) | 2.9518 | 7.1014 | 7.3563 | 7.4103 |
| (0.167, −0.333, 0.167) | 2.9241 | 7.1014 | 7.3580 | 7.4102 |
| (0.333, −0.333, 0.333) | 2.9403 | 7.1016 | 7.3580 | 7.4254 |
| (0.167, −0.167, 0) | 2.9183 | 7.1017 | 7.3505 | 7.4041 |
| (0.5, 0.167, 0.333) | 2.9446 | 7.1017 | 7.3580 | 7.4273 |
| (0.333, 0, 0.5) | 2.9378 | 7.1018 | 7.3451 | 7.4231 |
| (0.333, −0.333, −0.167) | 2.9484 | 7.1018 | 7.3585 | 7.4158 |
| (0.5, 0.333, 0.167) | 2.9505 | 7.1073 | 7.3600 | 7.4105 |
| (0.333, 0, 0.333) | 2.9326 | 7.1020 | 7.3478 | 7.4218 |
| (0.5, 0.167, 0.167) | 2.9485 | 7.1022 | 7.3601 | 7.4145 |
| (0.167, −0.333, −0.167) | 2.9316 | 7.1024 | 7.3572 | 7.4138 |
| (0.333, 0, 0.167) | 2.9327 | 7.1025 | 7.3518 | 7.4125 |
| (0.333, 0, −0.333) | 2.9430 | 7.1025 | 7.3455 | 7.4169 |
| (0.333, −0.333, 0.5) | 2.9423 | 7.1026 | 7.3604 | 7.4313 |
| (0, 0.5, 0) | 2.9177 | 7.1029 | 7.3609 | 7.4101 |
| (0.167, −0.167, 0.167) | 2.9164 | 7.1029 | 7.3485 | 7.4045 |
| (0.333, −0.333, −0.333) | 2.9463 | 7.1029 | 7.3601 | 7.4266 |
| (0.333, 0, 0) | 2.9380 | 7.1030 | 7.3529 | 7.4055 |
| (0.333, 0, −0.167) | 2.9431 | 7.1031 | 7.3491 | 7.4087 |
| (0.5, 0.333, −0.333) | 2.9493 | 7.1050 | 7.3506 | 7.4305 |
| (0.5, 0.5, 0.333) | 2.9490 | 7.1084 | 7.3521 | 7.4348 |
| (0.333, 0.5, −0.167) | 2.9487 | 7.1087 | 7.3495 | 7.4125 |
| (0.167, −0.167, −0.167) | 2.9257 | 7.1041 | 7.3498 | 7.4069 |
| (0, 0.333, 0) | 2.9129 | 7.1048 | 7.3566 | 7.4042 |
| (0.167, 0.5, 0) | 2.9271 | 7.1048 | 7.3590 | 7.4051 |
| (0.167, 0.5, 0.167) | 2.9251 | 7.1050 | 7.3605 | 7.4134 |
| (0.333, 0.5, −0.333) | 2.9472 | 7.1087 | 7.3499 | 7.4278 |
| (0.167, −0.333, 0.333) | 2.9275 | 7.1053 | 7.3588 | 7.4138 |
| (0.5, 0.5, 0.5) | 2.9471 | 7.1082 | 7.3541 | 7.4454 |
| (0.5, 0.333, 0.5) | 2.9461 | 7.1056 | 7.3562 | 7.4380 |
| (0.5, 0.333, 0.333) | 2.9466 | 7.1069 | 7.3597 | 7.4290 |
| (0, 0.5, 0.167) | 2.9206 | 7.1060 | 7.3604 | 7.4110 |
| (0, 0.333, 0.167) | 2.9166 | 7.1061 | 7.3567 | 7.4114 |
| (0.167, −0.167, 0.333) | 2.9220 | 7.1062 | 7.3463 | 7.4074 |
| (0.167, −0.333, −0.333) | 2.9350 | 7.1063 | 7.3571 | 7.4174 |
| (0.333, 0.333, −0.167) | 2.9461 | 7.1125 | 7.3433 | 7.4075 |
| (0.333, 0.333, −0.333) | 2.9459 | 7.1112 | 7.3422 | 7.4212 |
| (0.333, 0.5, 0) | 2.9457 | 7.1079 | 7.3540 | 7.4036 |
| (0.167, −0.167, −0.333) | 2.9312 | 7.1073 | 7.3464 | 7.4107 |
| (0.333, 0.167, 0.5) | 2.9382 | 7.1074 | 7.3478 | 7.4187 |
| (0.333, 0.5, 0.167) | 2.9413 | 7.1075 | 7.3561 | 7.4130 |
| (0.167, −0.333, 0.5) | 2.9329 | 7.1076 | 7.3584 | 7.4166 |
| (0.333, 0.5, 0.333) | 2.9398 | 7.1076 | 7.3565 | 7.4300 |
| (0.167, −0.167, 0.5) | 2.9293 | 7.1081 | 7.3449 | 7.4107 |
| (0.333, 0.167, −0.333) | 2.9438 | 7.1081 | 7.3435 | 7.4119 |
| (0.333, 0.5, 0.5) | 2.9427 | 7.1081 | 7.3544 | 7.4362 |
| (0.167, 0.5, −0.167) | 2.9325 | 7.1082 | 7.3548 | 7.4074 |
| (0.167, 0.5, 0.333) | 2.9286 | 7.1083 | 7.3604 | 7.4198 |
| (0.333, 0.167, 0.333) | 2.9321 | 7.1085 | 7.3541 | 7.4180 |
| (0.333, 0.167, −0.167) | 2.9433 | 7.1098 | 7.3463 | 7.4020 |
| (0.167, 0, 0.167) | 2.9097 | 7.1092 | 7.3457 | 7.3995 |
| (0, 0.167, 0) | 2.9025 | 7.1094 | 7.3493 | 7.3934 |
| (0, 0.333, −0.167) | 2.9163 | 7.1094 | 7.3549 | 7.3981 |
| (0.167, 0, 0) | 2.9112 | 7.1099 | 7.3486 | 7.3929 |
| (0.333, 0.167, 0.167) | 2.9315 | 7.1100 | 7.3598 | 7.4028 |
| (0, 0.167, 0.167) | 2.9080 | 7.1102 | 7.3483 | 7.3997 |
| (0.333, 0.333, 0.5) | 2.9408 | 7.1104 | 7.3496 | 7.4285 |
| (0.167, 0.333, 0.167) | 2.9188 | 7.1105 | 7.3580 | 7.4073 |
| (0.333, 0.167, 0) | 2.9372 | 7.1106 | 7.3568 | 7.3938 |
| (0.167, 0, 0.333) | 2.9176 | 7.1108 | 7.3409 | 7.4026 |
| (0.333, 0.333, 0.333) | 2.9358 | 7.1110 | 7.3567 | 7.4246 |
| (0.167, 0.5, 0.5) | 2.9339 | 7.1113 | 7.3571 | 7.4183 |
| (0.333, 0.333, 0) | 2.9411 | 7.1129 | 7.3548 | 7.3953 |
| (0.167, 0.5, −0.333) | 2.9359 | 7.1114 | 7.3534 | 7.4142 |
| (0, 0.333, 0.333) | 2.9238 | 7.1115 | 7.3544 | 7.4109 |
| (0, 0.5, 0.333) | 2.9265 | 7.1120 | 7.3593 | 7.4109 |
| (0.167, 0.333, 0) | 2.9204 | 7.1121 | 7.3576 | 7.3923 |
| (0.167, 0.333, 0.333) | 2.9243 | 7.1122 | 7.3541 | 7.4154 |
| (0.333, 0.333, 0.167) | 2.9359 | 7.1122 | 7.3607 | 7.4043 |
| (0, 0, 0) | 2.8971 | 7.1123 | 7.3463 | 7.3883 |
| (0.167, 0, −0.167) | 2.9205 | 7.1124 | 7.3449 | 7.3922 |
| (0.167, 0, 0.5) | 2.9268 | 7.1128 | 7.3369 | 7.4026 |
| (0.167, 0.167, 0.167) | 2.9110 | 7.1130 | 7.3537 | 7.3982 |
| (0, 0.167, −0.167) | 2.9076 | 7.1137 | 7.3468 | 7.3868 |
| (0.167, 0, −0.333) | 2.9283 | 7.1137 | 7.3381 | 7.3986 |
| (0.167, 0.167, 0.333) | 2.9188 | 7.1137 | 7.3475 | 7.4041 |
| (0, 0, 0.167) | 2.9032 | 7.1146 | 7.3439 | 7.3879 |
| (0, 0.167, 0.333) | 2.9182 | 7.1146 | 7.3431 | 7.4012 |
| (0, 0.5, 0.5) | 2.9293 | 7.1147 | 7.3586 | 7.4104 |
| (0, 0.333, −0.333) | 2.9236 | 7.1148 | 7.3519 | 7.4003 |
| (0.167, 0.167, 0) | 2.9123 | 7.1151 | 7.3560 | 7.3841 |
| (0.167, 0.333, 0.5) | 2.9314 | 7.1153 | 7.3469 | 7.4121 |
| (0, 0.333, 0.5) | 2.9273 | 7.1156 | 7.3515 | 7.4062 |
| (0.167, 0.333, −0.167) | 2.9275 | 7.1157 | 7.3483 | 7.3942 |
| (0.167, 0.167, 0.5) | 2.9278 | 7.1162 | 7.3403 | 7.4017 |
| (0.167, 0.333, −0.333) | 2.9330 | 7.1172 | 7.3428 | 7.4044 |
| (0, 0.167, −0.333) | 2.9179 | 7.1180 | 7.3410 | 7.3908 |
| (0, 0.167, 0.5) | 2.9231 | 7.1181 | 7.3388 | 7.3984 |
| (0.167, 0.167, −0.167) | 2.9215 | 7.1181 | 7.3465 | 7.3851 |
| (0, 0, 0.333) | 2.9152 | 7.1184 | 7.3367 | 7.3917 |
| (0.167, 0.167, −0.333) | 2.9292 | 7.1184 | 7.3385 | 7.3948 |
| (0, 0, 0.5) | 2.9211 | 7.1199 | 7.3327 | 7.3949 |

BoltzTraP2 returned 2.9549 eV for the valence band's top and 7.0975 eV for the conduction band's bottom. Their difference is a gap of 4.143 eV, against 4.133 eV in the run that relaxed the cell, which had rVV10 and other settings. A semilocal gap is too narrow, and a hybrid functional widens it by mixing in exact exchange. In separate runs in our DFT code, the dielectric-dependent hybrid of r²SCAN made this state's gap 3.646 eV wider than r²SCAN did, so for transport the two sides were moved that much further apart. That matters only for carriers that heat excites across it, and leaves the masses as they are.

A series can swing between its points, so 40 further k-points beside the edges were calculated and kept out of the fit:

| k | V1 calculated | V1 fitted | C1 calculated | C1 fitted |
| --- | --- | --- | --- | --- |
| (0.338, −0.178, −0.007) | 2.9437 | 2.9437 | 7.0978 | 7.0979 |
| (0.307, −0.175, 0.019) | 2.9390 | 2.9390 | 7.0979 | 7.0979 |
| (0.317, −0.135, −0.047) | 2.9410 | 2.9410 | 7.0988 | 7.0988 |
| (0.265, −0.108, 0.038) | 2.9295 | 2.9295 | 7.1004 | 7.1004 |
| (0.338, −0.178, 0.159) | 2.9393 | 2.9394 | 7.0976 | 7.0976 |
| (0.307, −0.175, 0.185) | 2.9348 | 2.9348 | 7.0981 | 7.0980 |
| (0.317, −0.135, 0.12) | 2.9360 | 2.9360 | 7.0983 | 7.0983 |
| (0.265, −0.108, 0.205) | 2.9264 | 2.9264 | 7.1007 | 7.1006 |
| (0.338, −0.178, 0.326) | 2.9375 | 2.9374 | 7.0984 | 7.0984 |
| (0.307, −0.175, 0.352) | 2.9348 | 2.9348 | 7.0992 | 7.0992 |
| (0.317, −0.135, 0.286) | 2.9339 | 2.9339 | 7.0988 | 7.0988 |
| (0.265, −0.108, 0.371) | 2.9297 | 2.9297 | 7.1019 | 7.1019 |
| (−0.495, −0.012, 0.326) | 2.9455 | 2.9455 | 7.0981 | 7.0981 |
| (0.474, −0.009, 0.352) | 2.9436 | 2.9436 | 7.0981 | 7.0981 |
| (0.484, 0.032, 0.286) | 2.9450 | 2.9449 | 7.0988 | 7.0988 |
| (0.432, 0.059, 0.371) | 2.9405 | 2.9405 | 7.1003 | 7.1003 |
| (−0.495, −0.012, 0.493) | 2.9431 | 2.9431 | 7.0978 | 7.0978 |
| (0.474, −0.009, −0.481) | 2.9431 | 2.9431 | 7.0979 | 7.0979 |
| (0.484, 0.032, 0.453) | 2.9429 | 2.9429 | 7.0982 | 7.0982 |
| (0.432, 0.059, −0.462) | 2.9430 | 2.9431 | 7.0995 | 7.0995 |
| (−0.495, 0.155, −0.007) | 2.9518 | 2.9518 | 7.1008 | 7.1008 |
| (0.474, 0.158, 0.019) | 2.9506 | 2.9506 | 7.1025 | 7.1025 |
| (0.484, 0.199, −0.047) | 2.9522 | 2.9522 | 7.1028 | 7.1027 |
| (0.432, 0.226, 0.038) | 2.9479 | 2.9480 | 7.1072 | 7.1072 |
| (−0.495, 0.322, −0.007) | 2.9538 | 2.9538 | 7.1059 | 7.1059 |
| (0.474, 0.325, 0.019) | 2.9527 | 2.9526 | 7.1076 | 7.1076 |
| (0.484, 0.365, −0.047) | 2.9542 | 2.9541 | 7.1077 | 7.1077 |
| (0.432, 0.392, 0.038) | 2.9510 | 2.9510 | 7.1102 | 7.1102 |
| (−0.495, 0.322, −0.174) | 2.9529 | 2.9528 | 7.1048 | 7.1048 |
| (0.474, 0.325, −0.148) | 2.9534 | 2.9534 | 7.1064 | 7.1064 |
| (0.484, 0.365, −0.214) | 2.9526 | 2.9526 | 7.1067 | 7.1067 |
| (0.432, 0.392, −0.129) | 2.9532 | 2.9531 | 7.1094 | 7.1094 |
| (−0.495, 0.488, −0.007) | 2.9549 | 2.9549 | 7.1092 | 7.1092 |
| (0.474, 0.491, 0.019) | 2.9545 | 2.9545 | 7.1093 | 7.1092 |
| (0.484, −0.468, −0.047) | 2.9548 | 2.9547 | 7.1090 | 7.1090 |
| (0.432, −0.441, 0.038) | 2.9531 | 2.9531 | 7.1073 | 7.1073 |
| (−0.495, 0.488, 0.159) | 2.9531 | 2.9531 | 7.1090 | 7.1091 |
| (0.474, 0.491, 0.185) | 2.9514 | 2.9514 | 7.1090 | 7.1090 |
| (0.484, −0.468, 0.12) | 2.9536 | 2.9536 | 7.1086 | 7.1086 |
| (0.432, −0.441, 0.205) | 2.9495 | 2.9495 | 7.1068 | 7.1069 |

Over all the bands, weighted by how near each level is to its edge, the root mean square miss is 0.1 meV. The series doesn't overshoot the calculated edges.

### Valleys and band edges

A valley is a minimum of a band's distance from the gap. Minima with a barrier of under 15 meV between them count as one valley, which is placed at a point of symmetry if it holds one, and its depth is that of its lowest point. These lie within 0.3 eV of their edge. Copies are those that symmetry makes, less any that are joined in that way, and more copies or bands hold more carriers at the same energy.

| Carriers | k | Depth (eV) | Copies | Bands |
| --- | --- | --- | --- | --- |
| holes | (0.5, 0.5, 0) | 0.000 | 1 | 1 |
| electrons | (0.5, 0, 0.5) | 0.000 | 1 | 1 |
| electrons | (0, 0, 0.5) | 0.235 | 1 | 1 |
| electrons | (0, 0, 0) | 0.284 | 1 | 1 |

The highest valence band is 0.06 eV wide among the calculated points, and the lowest conduction band 0.02 eV.

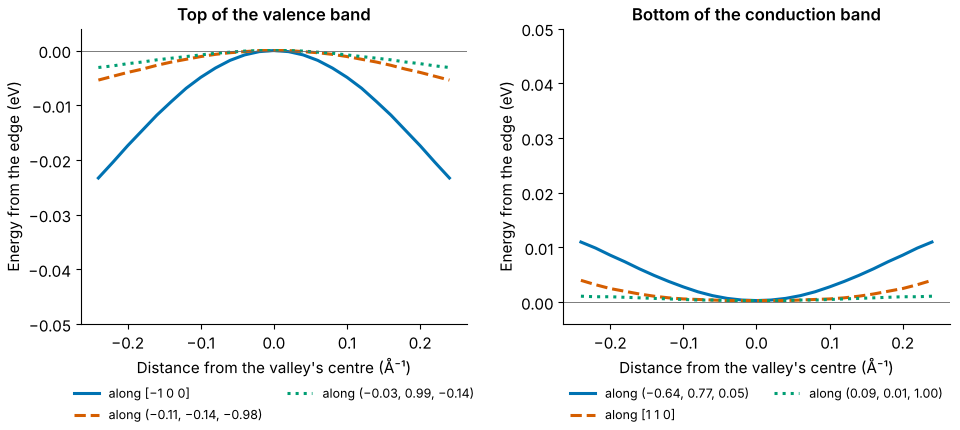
The interpolated bands of Al5N3P2O12 (S4) near each edge, in r²SCAN, along the three principal axes of that side's conductivity. Thick lines are the band at the edge, and thin ones any of the next three that come into view. The two panels have their own scales.

The band at the holes' edge, in eV from that edge, through k = (0.5, 0.5, 0):

| Distance (Å⁻¹) | Along [−1 0 0] | Along (−0.11, −0.14, −0.98) | Along (−0.03, 0.99, −0.14) |
| --- | --- | --- | --- |
| −0.24 | −0.0233 | −0.0054 | −0.0031 |
| −0.22 | −0.0204 | −0.0047 | −0.0028 |
| −0.20 | −0.0174 | −0.0040 | −0.0024 |
| −0.18 | −0.0146 | −0.0034 | −0.0021 |
| −0.16 | −0.0118 | −0.0027 | −0.0017 |
| −0.14 | −0.0093 | −0.0021 | −0.0014 |
| −0.12 | −0.0069 | −0.0016 | −0.0011 |
| −0.10 | −0.0049 | −0.0011 | −0.0008 |
| −0.08 | −0.0032 | −0.0007 | −0.0005 |
| −0.06 | −0.0018 | −0.0004 | −0.0003 |
| −0.04 | −0.0008 | −0.0002 | −0.0001 |
| −0.02 | −0.0002 | 0.0000 | 0.0000 |
| 0.00 | 0.0000 | 0.0000 | 0.0000 |
| 0.02 | −0.0002 | 0.0000 | 0.0000 |
| 0.04 | −0.0008 | −0.0002 | −0.0001 |
| 0.06 | −0.0018 | −0.0004 | −0.0003 |
| 0.08 | −0.0032 | −0.0007 | −0.0005 |
| 0.10 | −0.0049 | −0.0011 | −0.0008 |
| 0.12 | −0.0069 | −0.0016 | −0.0011 |
| 0.14 | −0.0093 | −0.0021 | −0.0014 |
| 0.16 | −0.0118 | −0.0027 | −0.0017 |
| 0.18 | −0.0146 | −0.0034 | −0.0021 |
| 0.20 | −0.0174 | −0.0040 | −0.0024 |
| 0.22 | −0.0204 | −0.0047 | −0.0028 |
| 0.24 | −0.0233 | −0.0054 | −0.0031 |

Its rise is its mean move away from the gap at ±0.04 Å⁻¹, and a parabola has m/mₑ = 3.81 eV Å² × k² over that rise. These masses are the fitted series' at this one point, and the next section's average over all the warm carriers.

| Along | Rise (meV) | Mass (mₑ) |
| --- | --- | --- |
| [−1 0 0] | 0.80 | 7.6 |
| (−0.11, −0.14, −0.98) | 0.20 | flat |
| (−0.03, 0.99, −0.14) | 0.10 | flat |

The band at the electrons' edge, in eV from that edge, through k = (0.5, 0, 0.5):

| Distance (Å⁻¹) | Along (−0.64, 0.77, 0.05) | Along [1 1 0] | Along (0.09, 0.01, 1.00) |
| --- | --- | --- | --- |
| −0.24 | 0.0110 | 0.0040 | 0.0011 |
| −0.22 | 0.0099 | 0.0032 | 0.0010 |
| −0.20 | 0.0086 | 0.0025 | 0.0010 |
| −0.18 | 0.0074 | 0.0020 | 0.0009 |
| −0.16 | 0.0061 | 0.0015 | 0.0008 |
| −0.14 | 0.0049 | 0.0011 | 0.0007 |
| −0.12 | 0.0038 | 0.0008 | 0.0006 |
| −0.10 | 0.0028 | 0.0006 | 0.0005 |
| −0.08 | 0.0019 | 0.0005 | 0.0004 |
| −0.06 | 0.0012 | 0.0004 | 0.0004 |
| −0.04 | 0.0007 | 0.0003 | 0.0003 |
| −0.02 | 0.0004 | 0.0003 | 0.0003 |
| 0.00 | 0.0003 | 0.0003 | 0.0003 |
| 0.02 | 0.0004 | 0.0003 | 0.0003 |
| 0.04 | 0.0007 | 0.0003 | 0.0003 |
| 0.06 | 0.0012 | 0.0004 | 0.0004 |
| 0.08 | 0.0019 | 0.0005 | 0.0004 |
| 0.10 | 0.0028 | 0.0006 | 0.0005 |
| 0.12 | 0.0038 | 0.0008 | 0.0006 |
| 0.14 | 0.0049 | 0.0011 | 0.0007 |
| 0.16 | 0.0061 | 0.0015 | 0.0008 |
| 0.18 | 0.0074 | 0.0020 | 0.0009 |
| 0.20 | 0.0086 | 0.0025 | 0.0010 |
| 0.22 | 0.0099 | 0.0032 | 0.0010 |
| 0.24 | 0.0110 | 0.0040 | 0.0011 |

Its rises and masses are found in the same way.

| Along | Rise (meV) | Mass (mₑ) |
| --- | --- | --- |
| (−0.64, 0.77, 0.05) | 0.40 | 15 |
| [1 1 0] | 0.00 | flat |
| (0.09, 0.01, 1.00) | 0.00 | flat |

### Effective masses

The mass that counts for conduction averages over every valley and band that the carriers occupy. With one time τ between collisions, σ = ne²τ/m, so the calculated σ/τ and n give the tensor 1/m without any knowledge of τ.

For holes at 300 K, BoltzTraP2 returned these densities and conductivities, with σ/τ in 10¹⁶ S/(m s):

| Fermi level into the band (eV) | Holes per cm³ | xx | xy | xz | yy | yz | zz |
| --- | --- | --- | --- | --- | --- | --- | --- |
| −0.310 | 1.07×10¹⁶ | 0.0011 | 0.0000 | −0.0001 | 0.0001 | 0.0000 | 0.0002 |
| −0.290 | 2.32×10¹⁶ | 0.0023 | 0.0000 | −0.0002 | 0.0002 | 0.0000 | 0.0005 |
| −0.270 | 5.02×10¹⁶ | 0.0051 | 0.0001 | −0.0005 | 0.0005 | 0.0001 | 0.0010 |
| −0.250 | 1.09×10¹⁷ | 0.0110 | 0.0001 | −0.0010 | 0.0011 | 0.0001 | 0.0022 |
| −0.230 | 2.36×10¹⁷ | 0.0239 | 0.0003 | −0.0022 | 0.0024 | 0.0003 | 0.0047 |
| −0.210 | 5.11×10¹⁷ | 0.0518 | 0.0006 | −0.0049 | 0.0052 | 0.0006 | 0.0102 |
| −0.190 | 1.11×10¹⁸ | 0.1122 | 0.0013 | −0.0105 | 0.0113 | 0.0013 | 0.0220 |
| −0.170 | 2.40×10¹⁸ | 0.2429 | 0.0027 | −0.0228 | 0.0246 | 0.0028 | 0.0477 |
| −0.150 | 5.20×10¹⁸ | 0.5258 | 0.0059 | −0.0493 | 0.0532 | 0.0060 | 0.1033 |
| −0.130 | 1.12×10¹⁹ | 1.1357 | 0.0127 | −0.1065 | 0.1150 | 0.0130 | 0.2231 |
| −0.110 | 2.43×10¹⁹ | 2.4432 | 0.0273 | −0.2290 | 0.2476 | 0.0280 | 0.4804 |
| −0.090 | 5.21×10¹⁹ | 5.2105 | 0.0578 | −0.4878 | 0.5297 | 0.0601 | 1.0260 |

Between those rows, the 1.0×10¹⁷ holes per cm³ of a net doping of 10¹⁷ have this σ/τ, in the same unit:

```
    0.010129     0.000114    -0.000951
    0.000114     0.001024     0.000116
   -0.000951     0.000116     0.001989
```

Dividing by ne²/mₑ = 0.2818, also in that unit, gives 1/m in 1/mₑ:

```
    0.03595     0.00040    -0.00337
    0.00040     0.00363     0.00041
   -0.00337     0.00041     0.00706
```

Its principal masses are 28 along [1 0 0], over 30 along (0.11, 0.14, 0.98) and over 30 along (−0.03, 0.99, −0.14). The conductivity mass of grains side by side is their harmonic mean, 64.3 mₑ, which says only that the band is flat and its carriers are localised. The Fermi level lies 0.252 eV from the edge, inside the gap, where one parabolic band of free electrons would hold 1.46×10¹⁵ per cm³. The density-of-states mass is therefore (1.00×10¹⁷/1.46×10¹⁵)^(2/3) = 16.8 mₑ.

With four different tenths of the k-points left out of the fit, though never the two at the edges, the conductivity mass is 64.37, 64.33, 64.32 and 64.37. Its largest change, 0.047 mₑ, is taken as the error from the sampling.

For electrons at 300 K, BoltzTraP2 returned these densities and conductivities, with σ/τ in 10¹⁶ S/(m s):

| Fermi level into the band (eV) | Electrons per cm³ | xx | xy | xz | yy | yz | zz |
| --- | --- | --- | --- | --- | --- | --- | --- |
| −0.320 | 1.05×10¹⁶ | 0.0002 | −0.0001 | 0.0000 | 0.0002 | 0.0000 | 0.0000 |
| −0.300 | 2.27×10¹⁶ | 0.0003 | −0.0002 | 0.0000 | 0.0004 | 0.0000 | 0.0001 |
| −0.280 | 4.92×10¹⁶ | 0.0007 | −0.0004 | 0.0000 | 0.0009 | 0.0000 | 0.0002 |
| −0.260 | 1.07×10¹⁷ | 0.0016 | −0.0009 | −0.0001 | 0.0020 | 0.0001 | 0.0005 |
| −0.240 | 2.31×10¹⁷ | 0.0035 | −0.0019 | −0.0002 | 0.0042 | 0.0001 | 0.0010 |
| −0.220 | 5.01×10¹⁷ | 0.0076 | −0.0040 | −0.0005 | 0.0092 | 0.0003 | 0.0023 |
| −0.200 | 1.09×10¹⁸ | 0.0165 | −0.0087 | −0.0010 | 0.0199 | 0.0007 | 0.0049 |
| −0.180 | 2.36×10¹⁸ | 0.0358 | −0.0188 | −0.0022 | 0.0430 | 0.0015 | 0.0107 |
| −0.160 | 5.10×10¹⁸ | 0.0775 | −0.0407 | −0.0048 | 0.0931 | 0.0032 | 0.0231 |
| −0.140 | 1.10×10¹⁹ | 0.1675 | −0.0880 | −0.0104 | 0.2011 | 0.0069 | 0.0499 |
| −0.120 | 2.38×10¹⁹ | 0.3605 | −0.1894 | −0.0224 | 0.4327 | 0.0149 | 0.1074 |
| −0.100 | 5.13×10¹⁹ | 0.7696 | −0.4039 | −0.0478 | 0.9230 | 0.0318 | 0.2294 |

Between those rows, the 1.0×10¹⁷ electrons per cm³ of a net doping of 10¹⁷ have this σ/τ, in the same unit:

```
    0.001522    -0.000800    -0.000094
   -0.000800     0.001828     0.000063
   -0.000094     0.000063     0.000453
```

Dividing by ne²/mₑ = 0.2818, also in that unit, gives 1/m in 1/mₑ:

```
    0.00540    -0.00284    -0.00033
   -0.00284     0.00649     0.00022
   -0.00033     0.00022     0.00161
```

Its principal masses are over 30 along (−0.64, 0.77, 0.05), over 30 along [1 1 0] and over 30 along (0.09, 0.01, 1.00). The conductivity mass of grains side by side is their harmonic mean, 222 mₑ, which says only that the band is flat and its carriers are localised. The Fermi level lies 0.262 eV from the edge, inside the gap, where one parabolic band of free electrons would hold 1.01×10¹⁵ per cm³. The density-of-states mass is therefore (1.00×10¹⁷/1.01×10¹⁵)^(2/3) = 21.4 mₑ.

With four different tenths of the k-points left out of the fit, though never the two at the edges, the conductivity mass is 223.6, 222.3, 222.8 and 222.5. Its largest change, 1.3 mₑ, is taken as the error from the sampling. BoltzTraP2's four fits and sums, for both carriers, took 18 s on 4 CPUs (Intel Xeon).

Hotter carriers reach further from the edge, where a band is no longer a parabola and other valleys begin:

| Carriers | T (K) | Lightest | Middle | Heaviest | Conductivity mass | Density-of-states mass |
| --- | --- | --- | --- | --- | --- | --- |
| holes | 300 | 27.5 | over 30 | over 30 | over 30 | 16.8 |
| holes | 600 | over 30 | over 30 | over 30 | over 30 | 10.5 |
| holes | 900 | over 30 | over 30 | over 30 | over 30 | 7.63 |
| electrons | 300 | over 30 | over 30 | over 30 | over 30 | 21.4 |
| electrons | 600 | over 30 | over 30 | over 30 | over 30 | 12.2 |
| electrons | 900 | over 30 | over 30 | over 30 | over 30 | 8.78 |

### The undoped crystal

A band holds carriers as N = 2(m kT/2πħ²)^(3/2) levels at its edge would, with m the density-of-states mass above. Heat then excites nᵢ = √(N_c N_v) exp(−E_g/2kT) of each kind. The gap is 4.143 + 3.646 = 7.789 eV, with the correction from the dielectric-dependent hybrid of r²SCAN, and is kept at its value for atoms at rest. Hybrids differ in how much exact exchange they mix in, and so in the gap. In the calculation of this polymorph's optics, HSE06 widens it by 5.430 − 4.134 = 1.296 eV. That would multiply nᵢ at 300 K by exp((3.646 − 1.296) eV/2kT), which is about 5.5×10¹⁹, and shows how uncertain nᵢ is.

| T (K) | N_c (per cm³) | N_v (per cm³) | E_g/2kT | nᵢ (per cm³) | Fermi level above the valence top (eV) |
| --- | --- | --- | --- | --- | --- |
| 300 | 2.49×10²¹ | 1.72×10²¹ | 150.64 | 7.85×10⁻⁴⁵ | 3.890 |
| 600 | 3.01×10²¹ | 2.42×10²¹ | 75.32 | 5.26×10⁻¹² | 3.889 |
| 900 | 3.39×10²¹ | 2.75×10²¹ | 50.21 | 0.476 | 3.886 |

### Limits

A mass's error bar is its largest change when a tenth of the k-points is left out of the fit. That covers the sampling alone, and not the functional or the model. No Boltzmann mobility is given for holes. The holes' conductivity mass is over 3 electron masses, so they would go only about an atomic spacing between collisions, and band transport doesn't describe them. No Boltzmann mobility is given for electrons. The electrons' conductivity mass is over 3 electron masses, so they would go only about an atomic spacing between collisions, and band transport doesn't describe them. Whether the crystal can be doped is a question for its defects.

## Thermoelectric transport in Al5N3P2O12 (S4)

The bands are VASP's, in r²SCAN, with a Hubbard U where the polymorph has one.

The values are those of state S4, which stands for the polymorph. The bands, and any rates of scattering, are those of the calculation of the carriers.

### From the bands alone

The Seebeck coefficient S is the mean entropy that a carrier takes with it, over its charge. It depends on how the time between collisions changes with energy, and not on its size, so with few carriers, all of one kind, the bands nearly settle it. Rigid bands are filled to each doping. Two simple models show how much it hangs on the scattering: one time for all carriers, and a rate in proportion to the density of states, as sound waves give. σ/τ is the conductivity for each second of that one time. A mean S is tr(σS)/tr σ, in which each direction counts by its conductivity, so off-diagonal terms can put it outside the three entries shown. The second model's rate can turn the sign of S, which is that model's doing and no prediction. Where heat excites about as many carriers as the doping gives, electrons and holes cancel in S, which then hangs on the gap and on the ratio of their times.

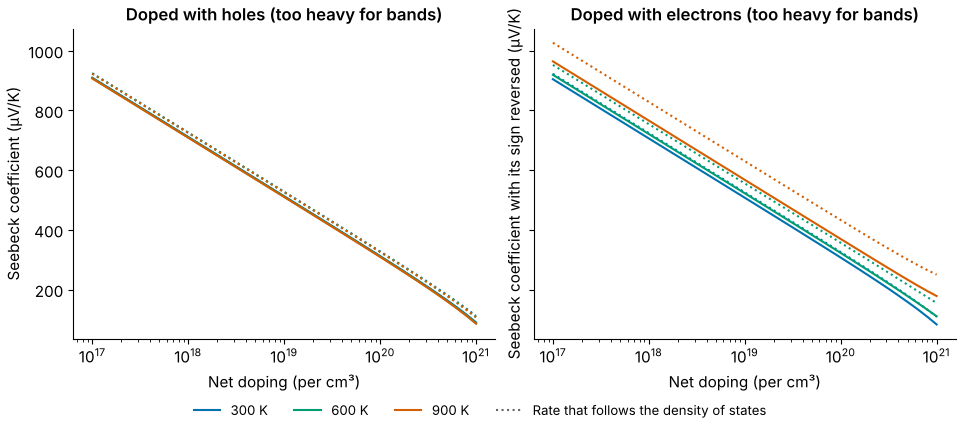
The Seebeck coefficient of Al5N3P2O12 (S4) from its bands alone, for grains side by side. Solid lines give every carrier the same time between collisions, and dotted ones a rate of scattering in proportion to the density of states. Where the carriers are too heavy for bands, the values are only formal.

With holes, which are too heavy for band transport, so that these are formal values, BoltzTraP2's sums give the following, with S in μV/K:

| T (K) | Net doping per cm³ | Fermi level into the band (eV) | S xx | S yy | S zz | Mean S | Mean S in the second model | σ/τ (S/(m s)) |
| --- | --- | --- | --- | --- | --- | --- | --- | --- |
| 300 | 10¹⁷ | −0.252 | +907 | +928 | +919 | +910 | +925 | 4.38×10¹³ |
| 300 | 3×10¹⁷ | −0.224 | +812 | +833 | +825 | +815 | +830 | 1.31×10¹⁴ |
| 300 | 10¹⁸ | −0.193 | +708 | +729 | +721 | +711 | +726 | 4.38×10¹⁴ |
| 300 | 3×10¹⁸ | −0.164 | +613 | +634 | +626 | +617 | +631 | 1.31×10¹⁵ |
| 300 | 10¹⁹ | −0.133 | +509 | +531 | +522 | +513 | +528 | 4.37×10¹⁵ |
| 300 | 3×10¹⁹ | −0.104 | +414 | +435 | +427 | +418 | +433 | 1.31×10¹⁶ |
| 300 | 10²⁰ | −0.073 | +309 | +330 | +322 | +312 | +328 | 4.28×10¹⁶ |
| 300 | 3×10²⁰ | −0.042 | +209 | +231 | +223 | +213 | +230 | 1.22×10¹⁷ |
| 300 | 10²¹ | −0.004 | +86 | +109 | +102 | +90 | +112 | 3.33×10¹⁷ |
| 600 | 10¹⁷ | −0.522 | +906 | +918 | +914 | +908 | +924 | 2.38×10¹³ |
| 600 | 3×10¹⁷ | −0.465 | +811 | +824 | +820 | +814 | +829 | 7.14×10¹³ |
| 600 | 10¹⁸ | −0.403 | +708 | +720 | +716 | +710 | +725 | 2.38×10¹⁴ |
| 600 | 3×10¹⁸ | −0.346 | +613 | +625 | +621 | +615 | +631 | 7.13×10¹⁴ |
| 600 | 10¹⁹ | −0.284 | +509 | +521 | +517 | +511 | +527 | 2.37×10¹⁵ |
| 600 | 3×10¹⁹ | −0.227 | +414 | +426 | +422 | +416 | +432 | 7.08×10¹⁵ |
| 600 | 10²⁰ | −0.163 | +308 | +321 | +317 | +311 | +327 | 2.32×10¹⁶ |
| 600 | 3×10²⁰ | −0.103 | +209 | +221 | +217 | +211 | +228 | 6.60×10¹⁶ |
| 600 | 10²¹ | −0.028 | +85 | +98 | +94 | +87 | +108 | 1.77×10¹⁷ |
| 900 | 10¹⁷ | −0.793 | +905 | +914 | +912 | +907 | +923 | 1.63×10¹³ |
| 900 | 3×10¹⁷ | −0.707 | +811 | +819 | +817 | +813 | +829 | 4.88×10¹³ |
| 900 | 10¹⁸ | −0.614 | +707 | +716 | +713 | +709 | +725 | 1.63×10¹⁴ |
| 900 | 3×10¹⁸ | −0.529 | +612 | +621 | +618 | +614 | +630 | 4.88×10¹⁴ |
| 900 | 10¹⁹ | −0.435 | +508 | +517 | +514 | +510 | +526 | 1.62×10¹⁵ |
| 900 | 3×10¹⁹ | −0.350 | +413 | +422 | +419 | +415 | +431 | 4.84×10¹⁵ |
| 900 | 10²⁰ | −0.255 | +308 | +316 | +314 | +310 | +326 | 1.59×10¹⁶ |
| 900 | 3×10²⁰ | −0.165 | +208 | +217 | +214 | +210 | +227 | 4.50×10¹⁶ |
| 900 | 10²¹ | −0.052 | +84 | +93 | +90 | +86 | +107 | 1.20×10¹⁷ |

With four different tenths of the k-points left out of the fit, the mean S at 300 K and 10¹⁹ holes per cm³ is +512.7, +512.7, +512.7 and +512.7.

With electrons, which are too heavy for band transport, so that these are formal values, BoltzTraP2's sums give the following, with S in μV/K:

| T (K) | Net doping per cm³ | Fermi level into the band (eV) | S xx | S yy | S zz | Mean S | Mean S in the second model | σ/τ (S/(m s)) |
| --- | --- | --- | --- | --- | --- | --- | --- | --- |
| 300 | 10¹⁷ | −0.262 | −907 | −902 | −911 | −905 | −923 | 1.27×10¹³ |
| 300 | 3×10¹⁷ | −0.233 | −813 | −807 | −816 | −810 | −828 | 3.80×10¹³ |
| 300 | 10¹⁸ | −0.202 | −709 | −704 | −712 | −706 | −724 | 1.27×10¹⁴ |
| 300 | 3×10¹⁸ | −0.174 | −614 | −609 | −618 | −612 | −629 | 3.80×10¹⁴ |
| 300 | 10¹⁹ | −0.143 | −510 | −505 | −514 | −508 | −526 | 1.26×10¹⁵ |
| 300 | 3×10¹⁹ | −0.114 | −415 | −410 | −419 | −412 | −431 | 3.77×10¹⁵ |
| 300 | 10²⁰ | −0.082 | −310 | −304 | −313 | −307 | −326 | 1.23×10¹⁶ |
| 300 | 3×10²⁰ | −0.052 | −210 | −205 | −214 | −207 | −227 | 3.49×10¹⁶ |
| 300 | 10²¹ | −0.015 | −85 | −80 | −89 | −83 | −109 | 9.18×10¹⁶ |
| 600 | 10¹⁷ | −0.533 | −919 | −919 | −944 | −919 | −953 | 6.53×10¹² |
| 600 | 3×10¹⁷ | −0.476 | −824 | −824 | −849 | −825 | −858 | 1.96×10¹³ |
| 600 | 10¹⁸ | −0.414 | −720 | −721 | −745 | −721 | −754 | 6.53×10¹³ |
| 600 | 3×10¹⁸ | −0.357 | −625 | −626 | −651 | −626 | −659 | 1.96×10¹⁴ |
| 600 | 10¹⁹ | −0.295 | −522 | −522 | −547 | −522 | −556 | 6.52×10¹⁴ |
| 600 | 3×10¹⁹ | −0.238 | −427 | −427 | −452 | −427 | −461 | 1.95×10¹⁵ |
| 600 | 10²⁰ | −0.175 | −322 | −322 | −348 | −323 | −357 | 6.37×10¹⁵ |
| 600 | 3×10²⁰ | −0.115 | −223 | −225 | −252 | −225 | −261 | 1.81×10¹⁶ |
| 600 | 10²¹ | −0.041 | −108 | −111 | −149 | −110 | −155 | 4.87×10¹⁶ |
| 900 | 10¹⁷ | −0.809 | −958 | −963 | −1028 | −964 | −1027 | 4.79×10¹² |
| 900 | 3×10¹⁷ | −0.724 | −863 | −868 | −934 | −870 | −932 | 1.44×10¹³ |
| 900 | 10¹⁸ | −0.630 | −759 | −764 | −830 | −766 | −829 | 4.79×10¹³ |
| 900 | 3×10¹⁸ | −0.545 | −665 | −670 | −735 | −671 | −734 | 1.44×10¹⁴ |
| 900 | 10¹⁹ | −0.452 | −561 | −566 | −632 | −568 | −630 | 4.78×10¹⁴ |
| 900 | 3×10¹⁹ | −0.366 | −466 | −471 | −537 | −473 | −536 | 1.43×10¹⁵ |
| 900 | 10²⁰ | −0.271 | −362 | −368 | −435 | −369 | −433 | 4.70×10¹⁵ |
| 900 | 3×10²⁰ | −0.182 | −268 | −273 | −344 | −276 | −341 | 1.36×10¹⁶ |
| 900 | 10²¹ | −0.074 | −167 | −175 | −256 | −178 | −250 | 3.94×10¹⁶ |

With four different tenths of the k-points left out of the fit, the mean S at 300 K and 10¹⁹ electrons per cm³ is −507.6, −507.6, −507.6 and −507.6.

### Limits

The error bar on a Seebeck coefficient from the bands alone is its largest change when a tenth of the k-points is left out of the fit. That covers the sampling alone, and not the functional or the model. No power factor is given for holes. The holes' conductivity mass is over 3 electron masses, so they would go only about an atomic spacing between collisions, and band transport doesn't describe them. No power factor is given for electrons. The electrons' conductivity mass is over 3 electron masses, so they would go only about an atomic spacing between collisions, and band transport doesn't describe them. The holes are so heavy that they may hop, and the Seebeck coefficient of a band then doesn't apply. The electrons are so heavy that they may hop, and the Seebeck coefficient of a band then doesn't apply. The bands are taken as rigid, and as they are at 0 K. Whether the crystal can be doped so far, or survives these temperatures, isn't decided here.
